# Simulated properties of Ba4Ti3Si3, polymorph S13 (part 3 of 3)

Ba4Ti3Si3 is treated as an alloy, with no charges. A structure search gave the polymorphs and their orderings their names. “The learned potential” is the interatomic potential of that search. PET-MAD and PET-OMat are open learned potentials, and are named wherever they're used. These logs supplement a report on the compound, whose other calculations supply the inputs that aren't derived here.

S13, an ordered state, as relaxed in r²SCAN+rVV10 with no U, in fractional coordinates:
P1; a 7.533, b 12.701, c 20.108, α 76.2, β 84.4, γ 89.5
Ba 0.146 0.092 0.025
Ba 0.292 0.693 0.875
Ba 0.658 0.751 0.285
Ba 0.560 0.598 0.665
Ba 0.800 0.842 0.084
Ba 0.820 0.864 0.892
Ba 0.366 0.564 0.241
Ba 0.051 0.767 0.664
Ba 0.831 0.537 0.882
Ba 0.295 0.793 0.058
Ba 0.415 0.005 0.215
Ba 0.049 0.429 0.677
Ba 0.558 0.520 0.061
Ba 0.825 0.192 0.869
Ba 0.171 0.260 0.276
Ba 0.057 0.098 0.662
Ba 0.065 0.390 0.070
Ba 0.340 0.361 0.870
Ba 0.886 0.062 0.235
Ba 0.548 0.264 0.661
Ba 0.360 0.031 0.850
Ba 0.607 0.220 0.062
Ba 0.907 0.554 0.198
Ba 0.559 0.925 0.673
Ti 0.589 0.667 0.470
Ti 0.972 0.596 0.529
Ti 0.237 0.649 0.420
Ti 0.122 0.865 0.335
Ti 0.107 0.830 0.476
Ti 0.235 0.407 0.412
Ti 0.471 0.861 0.520
Ti 0.348 0.477 0.524
Ti 0.362 0.030 0.402
Ti 0.097 0.168 0.466
Ti 0.476 0.097 0.523
Ti 0.744 0.152 0.415
Ti 0.640 0.370 0.332
Ti 0.608 0.332 0.474
Ti 0.734 0.907 0.412
Ti 0.976 0.362 0.520
Ti 0.848 0.979 0.523
Ti 0.857 0.526 0.407
Si 0.558 0.021 0.986
Si 0.282 0.667 0.547
Si 0.905 0.726 0.414
Si 0.103 0.816 0.214
Si 0.783 0.775 0.535
Si 0.416 0.835 0.395
Si 0.050 0.671 0.316
Si 0.197 0.978 0.537
Si 0.516 0.526 0.395
Si 0.970 0.644 0.008
Si 0.787 0.169 0.542
Si 0.413 0.230 0.407
Si 0.645 0.328 0.209
Si 0.286 0.274 0.533
Si 0.922 0.334 0.395
Si 0.564 0.177 0.308
Si 0.696 0.476 0.540
Si 0.017 0.026 0.394
Ba has 7 to 16 neighbours at 3.11–5.03 Å (uncounted ones from 3.29); Ti has 10 to 14 neighbours at 2.54–3.93 Å (uncounted ones from 3.34); Si has 7 to 9 neighbours at 2.40–3.80 Å (uncounted ones from 2.73).

A calculation below may use another cell or other axes, or relax the structure again.

## Surface energies, cleavage and equilibrium shape of Ba₄Ti₃Si₃, polymorph S13

### Set-up

The slabs are cut from polymorph S13, as DFT relaxed it. Miller indices refer to the conventional P1 cell with a = 7.533, b = 12.701 and c = 20.108 Å, α = 76.2°, β = 84.4° and γ = 89.5°.

A face's energy γ is what it costs to make a unit of its area, found from a slab with two faces: γ = (E_slab − N e_crystal)/2A, where the slab has N atoms and A is the area of one side. It sets which faces a crystal shows, where it cleaves, and how much small particles or thin films pay for their surface.

The many faces and cuts are ranked first in PET-MAD, an open machine-learned potential trained on r²SCAN, with the D3 dispersion correction added. The faces tried are the lattice's densest planes and those whose planes of atoms lie furthest apart. Each is cut between every two planes of atoms, through a plane whose atoms can be shared between the two sides, and along the path that breaks the weakest bonds, which needn't be flat. Every slab has the crystal's own composition. The lowest cuts are relaxed with their middle held, first in their own symmetry and then after a random shake of 0.1 Å.

### The ranking in PET-MAD

| Face | Spacing of lattice planes (Å) | Widest empty space between planes of atoms (Å) | Faces of its kind, with their opposites |
| --- | --- | --- | --- |
| (001) | 19.43 | 3.36 | 2 |
| (010) | 12.33 | 0.67 | 2 |
| (011) | 11.76 | 0.73 | 2 |
| (0 1 −1) | 9.45 | 0.77 | 2 |
| (012) | 8.71 | 0.76 | 2 |
| (100) | 7.50 | 0.41 | 2 |
| (101) | 7.24 | 0.43 | 2 |
| (0 1 −2) | 6.88 | 0.66 | 2 |
| (1 0 −1) | 6.77 | 0.67 | 2 |
| (111) | 6.46 | 0.96 | 2 |
| (1 −1 0) | 6.45 | 0.82 | 2 |

For the cuts that were relaxed the program returned the following, with energies in J/m². Each relaxation has at most 90 steps, and a shake is kept only if it gains over 0.02 J/m² and 4%. A result is rejected if an atom moves over 3 Å, atoms come too close, the slab swells by 2.4 Å or its surface energy falls below −0.03 J/m², which may also drop a real reconstruction. Broken bonds are counted for one surface cell, whose area is given. A bond's cutoff is put in the widest gap among that pair's distances in the crystal, between 1.15 and 1.4 times the shortest, which gives 4.58 Å for Ba–Ba, 4.06 Å for Ba–Si, 3.00 Å for Si–Si, 4.49 Å for Ba–Ti, 3.23 Å for Si–Ti and 3.61 Å for Ti–Ti.

| Face | Atoms | Area (Å²) | Like sides | Broken bonds | Largest move (Å) | As cut | Relaxed | Shaken |
| --- | --- | --- | --- | --- | --- | --- | --- | --- |
| (001) | 60 | 95.7 | no | 5 Ba–Ba | 0.41 | 0.304 | 0.290 | 0.290 |
| (001) | 120 | 191.3 | no | 1 Ba–Si, 15 Ba–Ba | 1.00 | 0.374 | 0.346 | 0.346 |
| (001) | 120 | 191.3 | no | 14 Ba–Ba, 3 Ba–Ti, 2 Ba–Si | 0.95 | 0.385 | 0.363 | 0.363 |
| (001) | 60 | 95.7 | no | 1 Ba–Si, 10 Ba–Ba | 2.06 | 0.446 | 0.413 | 0.380 |
| (012) | 120 | 213.5 | no | 23 Ba–Ba, 10 Ba–Ti, 8 Ba–Si, 8 Ti–Ti, 11 Si–Ti, 1 Si–Si | 2.93 | 0.976 | 0.801 | rejected |
| (0 1 −2) | 120 | 270.3 | no | 11 Ba–Si, 13 Ba–Ti, 25 Ba–Ba, 8 Ti–Ti, 14 Si–Ti, 2 Si–Si | 2.71 | 0.981 | 0.804 | rejected |
| (012) | 120 | 213.5 | no | 24 Ba–Ba, 10 Ba–Ti, 9 Ba–Si, 8 Ti–Ti, 11 Si–Ti, 1 Si–Si | 2.60 | 0.994 | 0.815 | 0.815 |
| (1 −1 0) | 120 | 288.4 | no | 11 Ba–Ti, 34 Ba–Ba, 11 Ba–Si, 12 Si–Ti, 16 Ti–Ti | 1.96 | 0.962 | 0.827 | 0.827 |
| (1 −1 0) | 120 | 288.4 | no | 11 Ba–Si, 32 Ba–Ba, 10 Ba–Ti, 12 Si–Ti, 16 Ti–Ti | 0.97 | 0.959 | 0.838 | 0.838 |
| (0 1 −2) | 120 | 270.3 | no | 27 Ba–Ba, 14 Ba–Si, 13 Ba–Ti, 8 Ti–Ti, 14 Si–Ti, 2 Si–Si | 2.38 | 0.999 | 0.845 (cut to 40 steps, as more were rejected) | rejected |
| (100) | 120 | 248.0 | no | 14 Si–Ti, 12 Ba–Si, 26 Ba–Ba, 10 Ba–Ti, 1 Si–Si, 13 Ti–Ti | 2.47 | 1.076 | 0.875 | 0.862 |
| (1 0 −1) | 120 | 274.5 | no | 13 Ti–Ti, 14 Si–Ti, 12 Ba–Ti, 26 Ba–Ba, 16 Ba–Si, 1 Si–Si | 2.13 | 1.032 | 0.876 | 0.876 |
| (0 1 −1) | 60 | 196.9 | no | 5 Ti–Ti, 13 Si–Ti, 12 Ba–Ti, 10 Ba–Si, 1 Si–Si, 25 Ba–Ba | 1.60 | 1.043 | 0.877 (cut to 15 steps, as more were rejected) | rejected |
| (111) | 120 | 288.0 | no | 16 Ba–Si, 14 Si–Ti, 8 Ba–Ti, 16 Ti–Ti, 32 Ba–Ba | 2.74 | 1.034 | 0.880 | 0.880 |
| (011) | 60 | 158.1 | no | 15 Ba–Ba, 7 Ba–Si, 7 Si–Ti, 4 Ba–Ti, 8 Ti–Ti | 1.92 | 1.024 | 0.889 | 0.889 |
| (100) | 120 | 248.0 | no | 27 Ba–Ba, 12 Ba–Si, 10 Ti–Ti, 17 Si–Ti, 11 Ba–Ti, 1 Si–Si | 1.89 | 1.092 | 0.891 | 0.891 |
| (1 0 −1) | 120 | 274.5 | no | 29 Ba–Ba, 15 Ba–Si, 15 Si–Ti, 1 Si–Si, 8 Ba–Ti, 14 Ti–Ti | 1.34 | 1.037 | 0.891 (cut to 15 steps, as more were rejected) | rejected |
| (111) | 120 | 288.0 | no | 29 Ba–Ba, 14 Ba–Si, 10 Ba–Ti, 18 Si–Ti, 10 Ti–Ti | 2.38 | 1.043 | 0.898 (cut to 40 steps, as more were rejected) | rejected |
| (101) | 120 | 256.9 | no | 12 Ba–Si, 26 Ba–Ba, 11 Ba–Ti, 10 Ti–Ti, 17 Si–Ti, 1 Si–Si | 2.84 | 1.105 | 0.898 | 0.898 |
| (101) | 120 | 256.9 | no | 12 Ba–Si, 12 Ba–Ti, 15 Ti–Ti, 14 Si–Ti, 23 Ba–Ba | 1.85 | 1.095 | 0.904 (cut to 15 steps, as more were rejected) | rejected |
| (100) | 120 | 248.0 | no | 33 Ba–Ba, 10 Ba–Si, 8 Ba–Ti, 14 Ti–Ti, 14 Si–Ti | 2.94 | 1.082 | 0.908 | rejected |
| (010) | 60 | 150.8 | no | 17 Ba–Ba, 5 Ba–Ti, 5 Ba–Si, 7 Si–Ti, 9 Ti–Ti | 1.63 | 1.034 | 0.915 | 0.915 |
| (011) | 60 | 158.1 | no | 16 Ba–Ba, 8 Ba–Si, 9 Si–Ti, 8 Ti–Ti, 4 Ba–Ti | 2.16 | 1.054 | 0.923 | 0.923 |
| (010) | 60 | 150.8 | no | 8 Ti–Ti, 4 Ba–Ti, 7 Si–Ti, 7 Ba–Si, 18 Ba–Ba | 1.02 | 1.044 | 0.926 | 0.926 |
| (010) | 120 | 301.5 | no | 36 Ba–Ba, 10 Ba–Ti, 12 Ba–Si, 20 Si–Ti, 4 Si–Si, 10 Ti–Ti | 1.56 | 1.036 | 0.928 | 0.928 |
| (010) | 60 | 150.8 | no | 18 Ba–Ba, 5 Ba–Ti, 6 Ba–Si, 10 Si–Ti, 2 Si–Si, 5 Ti–Ti | 1.56 | 1.036 | 0.928 | 0.928 |
| (010) | 60 | 150.8 | no | 17 Ba–Ba, 7 Ba–Si, 5 Ba–Ti, 10 Si–Ti, 2 Si–Si, 5 Ti–Ti | 1.40 | 1.032 | 0.929 (cut to 15 steps, as more were rejected) | rejected |
| (0 1 −1) | 120 | 393.7 | no | 13 Ti–Ti, 23 Si–Ti, 22 Ba–Ti, 20 Ba–Si, 42 Ba–Ba | 1.98 | 1.040 | 0.933 | 0.930 |
| (101) | 120 | 256.9 | no | 14 Ti–Ti, 14 Si–Ti, 12 Ba–Ti, 34 Ba–Ba, 13 Ba–Si | 2.19 | 1.117 | 0.934 | 0.933 |
| (0 1 −1) | 60 | 196.9 | no | 10 Ba–Si, 12 Si–Ti, 21 Ba–Ba, 12 Ba–Ti, 5 Ti–Ti | 1.85 | 1.032 | 0.936 | 0.932 |
| (101) | 120 | 256.9 | no | 8 Ba–Ti, 33 Ba–Ba, 14 Ba–Si, 14 Si–Ti, 14 Ti–Ti | 2.18 | 1.113 | 0.938 | 0.937 |
| (0 1 −1) | 60 | 196.9 | no | 8 Ti–Ti, 11 Si–Ti, 10 Ba–Ti, 10 Ba–Si, 21 Ba–Ba | 1.58 | 1.047 | 0.942 | 0.942 |
| (011) | 60 | 158.1 | no | 14 Ba–Ba, 8 Ba–Si, 7 Si–Ti, 6 Ba–Ti, 9 Ti–Ti | 1.12 | 1.029 | 0.942 | 0.942 |
| (010) | 60 | 150.8 | no | 17 Ba–Ba, 8 Ba–Si, 8 Ba–Ti, 7 Si–Ti, 8 Ti–Ti | 2.44 | 1.126 | 0.946 | 0.946 |
| (011) | 120 | 316.3 | no | 18 Ti–Ti, 16 Si–Ti, 11 Ba–Ti, 28 Ba–Ba, 16 Ba–Si | 1.35 | 1.052 | 0.948 | 0.948 |
| (111) | 120 | 288.0 | no | 12 Ba–Si, 39 Ba–Ba, 18 Si–Ti, 10 Ba–Ti, 10 Ti–Ti | 1.21 | 1.050 | 0.949 (cut to 15 steps, as more were rejected) | rejected |
| (011) | 120 | 316.3 | no | 30 Ba–Ba, 17 Ba–Si, 15 Si–Ti, 12 Ba–Ti, 18 Ti–Ti | 0.91 | 1.060 | 0.965 (cut to 15 steps, as more were rejected) | rejected |
| (1 0 −1) | 120 | 274.5 | no | 10 Ba–Si, 14 Si–Ti, 14 Ti–Ti, 8 Ba–Ti, 34 Ba–Ba | 1.25 | 1.062 | 0.988 (cut to 15 steps, as more were rejected) | rejected |

A face's best cut is its lowest, though a tie within 5% goes to one with like sides, and then to the one with fewest atoms. The whole ranking took 16 minutes on a machine with 16 CPU cores.

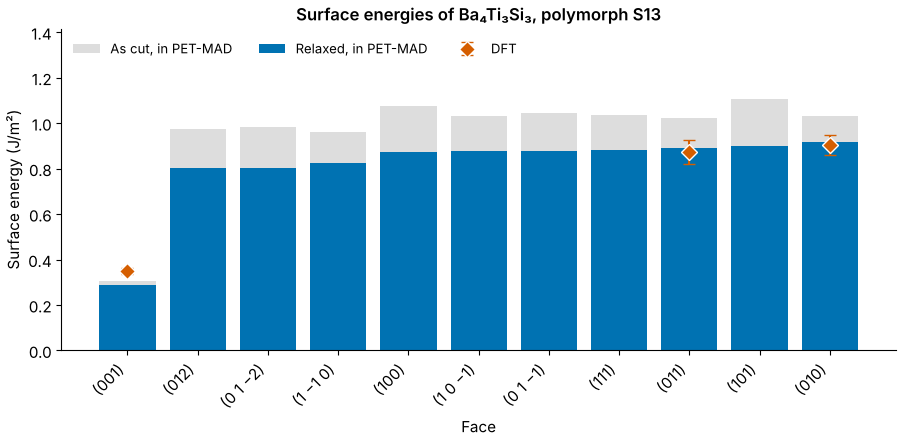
The energy of each face's best cut, before and after relaxing in PET-MAD, and in DFT for the faces that were run there, with their numerical errors where those are larger than the markers.

### The equilibrium shape

By Wulff's construction, the shape of least surface energy for its volume has each face at a distance from the centre in proportion to its γ. A face whose plane lies outside the others' doesn't appear. Where a slab's sides differ, both get their mean energy.

| Face | γ (J/m²) | Share of the area |
| --- | --- | --- |
| (001) | 0.290 | 58% |
| (012) | 0.801 | none |
| (0 1 −2) | 0.804 | none |
| (1 −1 0) | 0.827 | 12% |
| (100) | 0.875 | 4% |
| (1 0 −1) | 0.876 | 1% |
| (0 1 −1) | 0.877 | none |
| (111) | 0.880 | 10% |
| (011) | 0.889 | 6% |
| (101) | 0.898 | 1% |
| (010) | 0.915 | 7% |

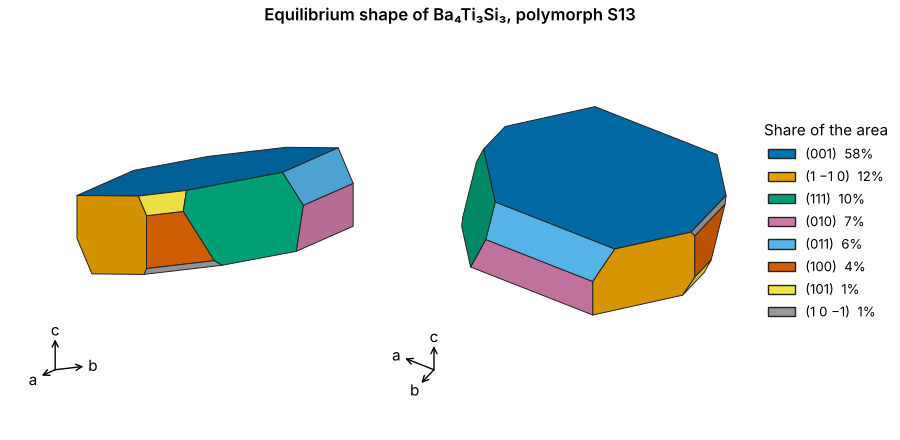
The equilibrium shape by Wulff's construction from PET-MAD's surface energies, seen from two directions. Faces that symmetry makes equal share a colour with their opposites, and the arrows are the cell's edges.

The mean over the area is Σ share × γ = 0.532 J/m², and the faces' spread about it is 54% of that. With the distances in units of γ, the shape has an area of 8.415 and a volume of 1.492, so its shape factor A/V^(2/3) is 6.44, against (36π)^(1/3) = 4.84 for a sphere. The crystal has 30.99 Å³ an atom, so a particle whose volume is that of a cube of side L has a surface energy per atom of 33.21 meV/Å² × 6.44 × 30.99 Å³/L, which is 133 meV for 5 nm, 33 meV for 20 nm and 7 meV for 100 nm.

### Slabs in DFT

The faces (001), (011) and (010) are calculated in r²SCAN+rVV10, in VASP with a 600 eV cutoff. As it is calculated here, without spin or U, the crystal is a metal, so its levels are smeared by a Gaussian of 0.1 eV, and the energies used are energy(sigma->0). Each run starts from PET-MAD's slab. After each DFT point, the next geometry is the least of PET-MAD's energy with its slope corrected to DFT's forces, within 0.2 Å.

#### The (001) face

The slab has 60 atoms in 1 repeat of the crystal, and as cut is 16.1 Å thick between its outermost atoms, with 15.8 Å of vacuum. Its surface cell is 7.533 by 12.701 Å at 89.5°, with an area of 95.67 Å², and its k-mesh is 5×3×1. The cut breaks 5 Ba–Ba bonds in each surface cell. For speed the projectors are applied in real space, here and in the crystal's run. Its two sides differ, so a dipole correction is applied, and the energy is the mean of the two. The 23 atoms nearest the middle are held.

The crystal itself is calculated first, in a cell with the same surface vectors and a 5×3×2 mesh, so that errors of the mesh cancel. VASP printed:

```
  FREE ENERGIE OF THE ION-ELECTRON SYSTEM (eV)
  ---------------------------------------------------
  free  energy   TOTEN  =     -1103.22384659 eV

  energy  without entropy=    -1102.92255812  energy(sigma->0) =    -1103.07320235

 POSITION                                       TOTAL-FORCE (eV/Angst)
 -----------------------------------------------------------------------------------
      6.15463      4.96927      4.32795         0.000623     -0.009048     -0.013374
      5.25659     15.84386     15.21759         0.007405     -0.008561      0.004877
      2.04236      3.26504     12.63685        -0.002559     -0.007796     -0.018059
      3.15258      3.44425      8.75004        -0.014775     -0.004184     -0.011949
      8.90239      4.46209     14.99448        -0.019857     -0.000760      0.003256
      5.86481      4.55510     12.26969        -0.007698      0.007232      0.009222
      3.05602     14.79504     10.73883         0.005510      0.021276      0.010167
      4.51171      7.04529     15.02274         0.020323      0.002292     -0.004072
      6.70027     13.33499     12.27134        -0.017568     -0.001404     -0.004935
      1.83634     12.99013      4.75098         0.027623     -0.004408      0.006914
      8.99048      9.50370     15.12751         0.000636      0.004318      0.004443
      5.91637      9.63459     12.50983        -0.011156     -0.011311     -0.005819
      7.28274      9.92338      8.65045         0.012855     -0.016901      0.006438
      5.21219     10.78543     14.95381        -0.002893      0.003567      0.001028
      2.20757     10.89326     12.27441         0.004634      0.017393      0.011344
      6.85477      8.48648     10.58557         0.006642      0.004650      0.006258
      8.33998     13.38153     15.08132         0.005631      0.004753      0.000673
      2.88624      6.98062     12.25739        -0.016739     -0.012786     -0.009251
      7.41373     15.48352     13.72429         0.003968     -0.000388     -0.010069
      2.87771     14.86193     14.87041         0.013745     -0.004668      0.003787
      4.66545     15.01571     12.74806        -0.007831     -0.006487      0.014164
      3.53805      4.65366     11.10407        -0.015369     -0.004420     -0.009747
      3.69504      4.88084     13.84068         0.009514     -0.007222      0.016783
      4.60780     11.89776     12.59905         0.012837     -0.009725      0.005584
      6.52953      5.47672     14.70318        -0.002479      0.022166     -0.016653
      5.68558     13.32365     14.78501        -0.018126      0.001585     -0.004332
      5.49493      7.06044     12.41298         0.009910      0.023966      0.042505
      3.64236      9.12135     13.64334         0.019316      0.031969     -0.033460
      6.60474      8.49517     14.75845         0.008047     -0.011586     -0.015320
      8.41243      8.67242     12.66361        -0.015041      0.004017      0.022360
      7.49183     11.04340     11.04672        -0.014147      0.005701     -0.002094
      7.52852     11.24131     13.80583         0.002439     -0.000907     -0.011897
      8.30340      5.54730     12.59256         0.028005      0.000148      0.017564
      2.85823     11.84186     14.70078        -0.002428      0.000675     -0.006387
      1.85533      6.99751     14.76521        -0.021641     -0.014663     -0.035443
      1.75925     13.38722     12.50689         0.009569     -0.008334      0.020974
      3.13165      6.06173      5.08577         0.011287     -0.022740      0.008275
      4.00799     12.97695      2.17285        -0.014464      0.004155      0.007350
      7.46715      2.96701     10.13019        -0.017893     -0.011828     -0.013882
      7.57660     15.53437     17.51163         0.010861     -0.026192      0.003497
      8.15058      3.16416      6.22357        -0.002950     -0.007219     -0.005824
      0.38922      2.52361      2.48722        -0.012140     -0.019864      0.002859
      5.26913     13.07950      9.28173         0.018285     -0.008502      0.004949
      3.64028      4.97013     17.49754        -0.005264     -0.010059      0.009719
      0.52767     11.02603      2.30236        -0.012023     -0.011778      0.000579
      4.28690      2.41742      5.71561         0.023137      0.003674     -0.008299
      5.52475      5.85363      8.77536         0.012485      0.006567     -0.007846
      3.73200     13.44267     17.75552         0.000568     -0.000634     -0.007411
      6.35777     11.66038      5.78326        -0.015666      0.017849      0.016301
      0.41708      6.58689      2.04967         0.009022     -0.005011      0.001068
      3.83558      9.38587      9.95130         0.010143      0.005860     -0.018394
      3.72153      9.16983     17.45630         0.007308     -0.002674     -0.000449
      2.64367     10.05838      5.94702        -0.024528      0.004492      0.008202
      4.31867      8.73256      2.06121        -0.003412      0.011453     -0.013162
      1.58750      6.66807      9.15665        -0.005300      0.008041      0.019924
      7.43721     11.27579     17.43541        -0.000776      0.018366     -0.000590
      4.39569      4.44061      1.67924        -0.011722      0.017632      0.008849
      6.69305      7.85428      5.79636        -0.001701      0.011641      0.004592
      1.73043     12.74550      8.45064        -0.007451      0.000444     -0.007074
      7.50360      7.02445     17.66686         0.013271      0.006177     -0.008715
 -----------------------------------------------------------------------------------
    total drift:                                0.005099     -0.005092      0.003184
```

Its 60 atoms have −1103.0732 eV, or −18.38455 eV each, and its largest force is 0.050 eV/Å. Those leftover forces are taken off the slab's, and the work that they do is added back to its energy, so that only the face moves the atoms.

The slab's point 1:

```
       N       E                     dE             d eps       ncg     rms          rms(c)
DAV:   1    -0.111884526009E+04   -0.11188E+04   -0.63382E+01  7860   0.214E+01    0.221E+01
DAV:   2    -0.141398681989E+04   -0.29514E+03   -0.13055E+03  9030   0.650E+01    0.407E+01
DAV:   3    -0.113506418044E+04    0.27892E+03   -0.23313E+02  9795   0.558E+01    0.237E+01
DAV:   4    -0.110006399097E+04    0.35000E+02   -0.52982E+01  9675   0.199E+01    0.117E+01
DAV:   5    -0.109737972823E+04    0.26843E+01   -0.41319E+01  8985   0.183E+01    0.924E+00
DAV:   6    -0.109677641242E+04    0.60332E+00   -0.22125E+01  9210   0.110E+01    0.738E+00
DAV:   7    -0.109676009679E+04    0.16316E-01   -0.18135E+01  8805   0.104E+01    0.511E+00
DAV:   8    -0.109992881723E+04   -0.31687E+01   -0.26552E+01  8850   0.928E+00    0.453E+00
DAV:   9    -0.110001537873E+04   -0.86562E-01   -0.14239E+01  8865   0.120E+01    0.414E+00
DAV:  10    -0.110056317496E+04   -0.54780E+00   -0.61057E+00  8910   0.477E+00    0.468E+00
DAV:  11    -0.109875162302E+04    0.18116E+01   -0.11940E+01  8325   0.514E+00    0.144E+00
DAV:  12    -0.109904500794E+04   -0.29338E+00   -0.10886E+00  8715   0.274E+00    0.131E+00
DAV:  13    -0.109907747670E+04   -0.32469E-01   -0.24315E-01  9720   0.171E+00    0.123E+00
DAV:  14    -0.109901828043E+04    0.59196E-01   -0.15345E-01  8970   0.103E+00    0.927E-01
DAV:  15    -0.109898409851E+04    0.34182E-01   -0.33496E-01  8565   0.794E-01    0.435E-01
DAV:  16    -0.109899794820E+04   -0.13850E-01   -0.61223E-02  9000   0.616E-01    0.396E-01
DAV:  17    -0.109900162267E+04   -0.36745E-02   -0.23758E-02  8805   0.366E-01    0.296E-01
DAV:  18    -0.109900017153E+04    0.14511E-02   -0.13846E-02  8865   0.332E-01    0.182E-01
DAV:  19    -0.109900095146E+04   -0.77993E-03   -0.77304E-03  8355   0.209E-01    0.113E-01
DAV:  20    -0.109900150498E+04   -0.55352E-03   -0.22048E-03  9465   0.149E-01    0.979E-02
DAV:  21    -0.109900198608E+04   -0.48110E-03   -0.82056E-04  7200   0.790E-02    0.864E-02
DAV:  22    -0.109900329311E+04   -0.13070E-02   -0.23136E-03  7560   0.949E-02    0.623E-02
DAV:  23    -0.109900421083E+04   -0.91771E-03   -0.17012E-03  8010   0.837E-02    0.482E-02
DAV:  24    -0.109900460380E+04   -0.39297E-03   -0.53271E-04  6270   0.605E-02    0.428E-02
DAV:  25    -0.109900515036E+04   -0.54656E-03   -0.48638E-04  6945   0.578E-02    0.408E-02
DAV:  26    -0.109900591009E+04   -0.75974E-03   -0.92159E-04  7320   0.591E-02    0.343E-02
DAV:  27    -0.109900630024E+04   -0.39014E-03   -0.69636E-04  7005   0.515E-02    0.241E-02
DAV:  28    -0.109900658242E+04   -0.28218E-03   -0.29649E-04  5970   0.456E-02    0.198E-02
DAV:  29    -0.109900682578E+04   -0.24336E-03   -0.60960E-04  6570   0.471E-02    0.164E-02
DAV:  30    -0.109900697584E+04   -0.15006E-03   -0.15878E-04  5310   0.433E-02    0.150E-02
DAV:  31    -0.109900710013E+04   -0.12429E-03   -0.12171E-04  5070   0.414E-02    0.847E-03
DAV:  32    -0.109900719916E+04   -0.99026E-04   -0.52086E-05  4920   0.342E-02    0.738E-03
DAV:  33    -0.109900729876E+04   -0.99600E-04   -0.26338E-05  4545   0.322E-02    0.704E-03
DAV:  34    -0.109900742417E+04   -0.12542E-03   -0.61043E-05  5115   0.277E-02    0.572E-03
DAV:  35    -0.109900753066E+04   -0.10649E-03   -0.39964E-05  4815   0.252E-02    0.586E-03
DAV:  36    -0.109900760063E+04   -0.69972E-04   -0.23141E-05  4755   0.205E-02    0.562E-03
DAV:  37    -0.109900766328E+04   -0.62647E-04   -0.43655E-05  5040   0.213E-02    0.283E-03
DAV:  38    -0.109900768778E+04   -0.24501E-04   -0.90419E-06  4395   0.172E-02    0.231E-03
DAV:  39    -0.109900771389E+04   -0.26109E-04   -0.14231E-05  4515   0.170E-02    0.154E-03
DAV:  40    -0.109900772497E+04   -0.11080E-04   -0.10015E-05  4350   0.160E-02
   1 F= -.10990077E+04 E0= -.10988480E+04  d E =-.319385E+00

  FREE ENERGIE OF THE ION-ELECTRON SYSTEM (eV)
  ---------------------------------------------------
  free  energy   TOTEN  =     -1099.00772497 eV

  energy  without entropy=    -1098.68834030  energy(sigma->0) =    -1098.84803263

 dipolmoment           0.000000      0.000000      0.018876 electrons x Angstroem

 POSITION                                       TOTAL-FORCE (eV/Angst)
 -----------------------------------------------------------------------------------
      6.16994      4.93933     10.24902         0.044602     -0.027384      0.042179
      1.74532      0.31152     11.10154        -0.019402     -0.019279      0.028459
      7.28274      9.92338     14.87121        -0.026092     -0.137456      0.031475
      3.15258      3.44425     14.97079        -0.025707     -0.023031      0.148380
      6.85477      8.48648     16.80633         0.030013      0.000515      0.000210
      2.93913      2.09503     16.95959         0.015371      0.005778     -0.003720
      2.88624      6.98062     18.47815        -0.040843     -0.007889      0.063165
      5.86481      4.55510     18.49045         0.002348      0.010200      0.043146
      6.58338      0.63499     18.49210        -0.027599     -0.019142      0.027517
      2.20757     10.89326     18.49517         0.015156      0.039001      0.042694
      5.91637      9.63459     18.73058         0.006980     -0.004417      0.011612
      2.04236      3.26504     18.85761         0.009068     -0.025691      0.022618
      5.22061     10.78298     21.16356        -0.033428      0.005187     -0.019675
      1.36996      4.46115     21.19939        -0.031052      0.003410     -0.031729
      4.50805      7.04656     21.22476         0.076566      0.015126     -0.007246
      0.68663      0.67713     21.29683         0.062361      0.030296      0.002672
      1.45949      9.50766     21.34475        -0.014610     -0.047235     -0.000880
      5.14136      3.14207     21.42120         0.004714     -0.028278      0.016277
      7.49183     11.04340     17.26748        -0.022473      0.013257     -0.021977
      3.53805      4.65366     17.32483         0.008144      0.007803     -0.064635
      5.49493      7.06044     18.63374         0.028540      0.000565      0.002215
      1.64236      0.68721     18.72765         0.020084     -0.003249      0.019672
      0.76998      5.54730     18.81332         0.038277     -0.003575     -0.012463
      4.60780     11.89776     18.81981         0.033840     -0.032216     -0.029776
      0.87900      8.67242     18.88437        -0.046565     -0.001425      0.003229
      4.54540      2.30799     18.97100        -0.019642     -0.014891     -0.021599
      3.64219      9.12429     19.86131        -0.017180      0.035331     -0.079214
      7.29784      2.78179     19.94105        -0.035401      0.018157     -0.071915
      7.53075     11.23981     20.02288         0.024832      0.000119     -0.048810
      3.69429      4.87958     20.05566         0.027211     -0.011578     -0.000289
      2.86703     11.84397     20.93002        -0.011452      0.045090     -0.009476
      6.53292      5.48072     20.93122         0.031053      0.060083     -0.041441
      6.60592      8.49679     20.98213         0.017621     -0.021307     -0.042903
      1.85309      6.99383     21.00610        -0.086035      0.029231     -0.055084
      5.56773      0.61605     21.02299        -0.071363      0.071968      0.001876
      2.75706      2.16555     21.10097         0.015631     -0.032047     -0.016993
      4.46658      4.47378      7.49295        -0.016723      0.079282      0.011172
      0.40624      6.59437      8.02998        -0.003683      0.022722     -0.018984
      4.32383      8.82300      8.14915         0.034951     -0.019622      0.033337
      3.88593      0.40897      8.60686        -0.001935     -0.019099      0.020640
      0.55431     11.06871      8.71136        -0.002562      0.014325     -0.026725
      0.44389      2.53380      8.86214         0.044491     -0.045472     -0.101274
      3.17121      6.06890     10.98050        -0.008391     -0.025233     -0.008922
      4.32867      2.51433     11.97577         0.015706      0.014465     -0.085867
      6.33617     11.67096     12.11342         0.021238      0.023850     -0.092220
      6.73671      7.78639     11.91495        -0.019082     -0.007395     -0.017947
      2.68318     10.02313     12.17927        -0.015875     -0.005170     -0.006974
      0.65050      3.28554     12.44841        -0.007613      0.005542      0.049234
      1.61354      0.04550     14.67140         0.031730      0.022080     -0.037956
      5.52475      5.85363     14.99612        -0.107850      0.050569      0.004361
      1.58750      6.66807     15.37741         0.024057      0.016760     -0.082881
      5.15224      0.37949     15.50249        -0.008508      0.050952      0.051841
      3.83558      9.38587     16.17206         0.025080     -0.001384      0.032005
      7.46715      2.96701     16.35095        -0.002576     -0.015380     -0.029107
      7.44042     11.26319     23.61825         0.042119      0.000862      0.056340
      3.75657      9.19340     23.59845         0.000142     -0.064520      0.077796
      3.64164      4.96651     23.62079         0.008713     -0.010450      0.117185
      7.46377      2.85573     23.65435        -0.026142     -0.071003      0.064189
      7.46417      7.08745     23.85379        -0.013492      0.018241      0.066459
      3.61036      0.72327     23.94489         0.002636      0.034048     -0.003276
 -----------------------------------------------------------------------------------
    total drift:                               -0.003517      0.003106      0.041360
```

The slab's point 2, which is its lowest:

```
       N       E                     dE             d eps       ncg     rms          rms(c)
DAV:   1    -0.109492990285E+04   -0.10949E+04   -0.36996E+02  6585   0.462E+01    0.874E+00
DAV:   2    -0.109886251505E+04   -0.39326E+01   -0.33368E+01  9780   0.172E+01    0.170E+00
DAV:   3    -0.109918612001E+04   -0.32360E+00   -0.34315E+00  9630   0.665E+00    0.236E+00
DAV:   4    -0.109902564984E+04    0.16047E+00   -0.21826E+00  9870   0.215E+00    0.164E+00
DAV:   5    -0.109903032525E+04   -0.46754E-02   -0.19974E-01  9225   0.995E-01    0.146E+00
DAV:   6    -0.109903039702E+04   -0.71771E-04   -0.22551E-02  9660   0.510E-01    0.135E+00
DAV:   7    -0.109902970171E+04    0.69531E-03   -0.23416E-02  9000   0.410E-01    0.663E-01
DAV:   8    -0.109903283310E+04   -0.31314E-02   -0.14296E-02  9660   0.351E-01    0.263E-01
DAV:   9    -0.109903377019E+04   -0.93708E-03   -0.22378E-03  9240   0.205E-01    0.169E-01
DAV:  10    -0.109903391922E+04   -0.14904E-03   -0.75203E-04  7845   0.110E-01    0.119E-01
DAV:  11    -0.109903402255E+04   -0.10333E-03   -0.14713E-03  7845   0.107E-01    0.633E-02
DAV:  12    -0.109903412855E+04   -0.10600E-03   -0.54125E-04  8055   0.952E-02    0.472E-02
DAV:  13    -0.109903415309E+04   -0.24536E-04   -0.86390E-05  5220   0.528E-02    0.420E-02
DAV:  14    -0.109903417632E+04   -0.23231E-04   -0.52194E-05  5025   0.374E-02    0.277E-02
DAV:  15    -0.109903422089E+04   -0.44570E-04   -0.11424E-04  6135   0.391E-02    0.115E-02
DAV:  16    -0.109903422726E+04   -0.63708E-05   -0.14545E-05  4335   0.329E-02
   1 F= -.10990342E+04 E0= -.10988771E+04  d E =-.314320E+00

  FREE ENERGIE OF THE ION-ELECTRON SYSTEM (eV)
  ---------------------------------------------------
  free  energy   TOTEN  =     -1099.03422726 eV

  energy  without entropy=    -1098.71990724  energy(sigma->0) =    -1098.87706725

 dipolmoment           0.000000      0.000000      0.020412 electrons x Angstroem

 POSITION                                       TOTAL-FORCE (eV/Angst)
 -----------------------------------------------------------------------------------
      6.24259      4.95426     10.23729        -0.009744     -0.011913     -0.010785
      1.79925      0.31542     11.04995         0.047500     -0.016912      0.021209
      7.28274      9.92338     14.87121        -0.025916     -0.080621     -0.021326
      3.15258      3.44425     14.97079        -0.007880     -0.037186      0.114198
      6.85477      8.48648     16.80633         0.020317      0.006694     -0.007260
      2.93913      2.09503     16.95959         0.009260     -0.001178     -0.024224
      2.88624      6.98062     18.47815        -0.051644     -0.011895      0.076756
      5.86481      4.55510     18.49045        -0.006209      0.031160      0.045109
      6.58338      0.63499     18.49210        -0.040176     -0.014542      0.045717
      2.20757     10.89326     18.49517         0.011273      0.047929      0.042880
      5.91637      9.63459     18.73058        -0.004022      0.002272      0.016420
      2.04236      3.26504     18.85761        -0.003645     -0.012337      0.037701
      5.21514     10.78580     21.16805        -0.004429      0.008865      0.009066
      1.36925      4.45820     21.19746        -0.018727      0.005760      0.013157
      4.51069      7.04838     21.23095         0.019556      0.000969     -0.002318
      0.68684      0.68296     21.29790        -0.001971      0.010348      0.000170
      1.45814      9.50508     21.34609         0.002898      0.003603      0.008021
      5.13909      3.14697     21.42590         0.010988     -0.009141      0.008727
      7.49183     11.04340     17.26748        -0.039957      0.035334     -0.022245
      3.53805      4.65366     17.32483         0.010181      0.008232     -0.067496
      5.49493      7.06044     18.63374         0.022695      0.006952      0.009258
      1.64236      0.68721     18.72765         0.023112      0.004699      0.011568
      0.76998      5.54730     18.81332         0.037830      0.003598     -0.028838
      4.60780     11.89776     18.81981         0.034583     -0.031444     -0.032955
      0.87900      8.67242     18.88437        -0.055706     -0.000722      0.008286
      4.54376      2.30749     18.96918        -0.005234     -0.006733      0.009459
      3.63770      9.12447     19.85918         0.023820      0.030596     -0.027000
      7.29061      2.78614     19.93519         0.012771     -0.012128     -0.004485
      7.53162     11.24170     20.02317         0.001551     -0.006741     -0.013445
      3.69673      4.88156     20.05709         0.006263     -0.003213      0.021898
      2.86323     11.85197     20.92904         0.014705     -0.021508      0.009776
      6.54088      5.49243     20.93014        -0.019286      0.007696     -0.017567
      6.60503      8.50087     20.98320         0.009588     -0.023132     -0.016929
      1.84203      6.99672     21.00979         0.000862     -0.032898     -0.045532
      5.55942      0.62553     21.02483         0.003735     -0.010376     -0.003065
      2.75777      2.16467     21.09881         0.007466      0.006412     -0.002148
      4.52859      4.54791      7.47702        -0.001952      0.028335     -0.001280
      0.46517      6.65439      8.01717         0.007675      0.000557     -0.006477
      4.41357      8.82993      8.21486         0.007791      0.015194     -0.000648
      3.97737      0.43294      8.56602        -0.008742      0.008564      0.006868
      0.64053     11.10879      8.59994         0.002084     -0.012390     -0.015003
      0.53625      2.56585      8.77847        -0.004972     -0.014242      0.012689
      3.18863      6.05397     10.96282         0.024164     -0.016210      0.005359
      4.34702      2.53529     11.92975         0.015157      0.017945     -0.003677
      6.44940     11.71231     11.98127        -0.061892     -0.028264      0.070634
      6.75924      7.79451     11.92104         0.008157     -0.001113     -0.000494
      2.74473     10.02935     12.15626        -0.022746      0.026649     -0.000510
      0.66513      3.28054     12.45404         0.000334     -0.005288     -0.028307
      1.61354      0.04550     14.67140         0.020341      0.011430     -0.047546
      5.52475      5.85363     14.99612        -0.109054      0.049860      0.003654
      1.58750      6.66807     15.37741         0.031495      0.017438     -0.092433
      5.15224      0.37949     15.50249         0.017761      0.017661     -0.039426
      3.83558      9.38587     16.17206         0.023984      0.000891      0.039464
      7.46715      2.96701     16.35095        -0.002496     -0.004131     -0.024625
      7.46539     11.25465     23.63604        -0.017707      0.028321     -0.007788
      3.75099      9.17146     23.62336         0.005174      0.011168     -0.006791
      3.63582      4.96041     23.65689        -0.006699     -0.004196     -0.011752
      7.44903      2.83774     23.67326         0.016947     -0.021186     -0.005432
      7.44101      7.08332     23.88665         0.012624      0.000874     -0.001858
      3.61822      0.73229     23.94700         0.006164     -0.004368     -0.006376
 -----------------------------------------------------------------------------------
    total drift:                               -0.014896     -0.081629      0.012903
```

The whole job in r²SCAN+rVV10, with the crystal's run, took 91 minutes on a machine with 60 CPU cores. For each point the relaxation's driver returned the following. Its force is the largest on a free atom, after the crystal's are taken off.

| Point | Energy (eV) | Work added back (eV) | Largest force (eV/Å) | Surface energy (J/m²) | Expected further fall (J/m²) | Electronic cycles |
| --- | --- | --- | --- | --- | --- | --- |
| 1 | −1098.8480 | 0.0014 | 0.121 | 0.3539 | 0.0027 | 40 |
| 2 | −1098.8771 | −0.0056 | 0.085 | 0.3509 | 0.0008 | 16 |

At the lowest point, γ = (E_slab + W − N e_crystal)/2A = (−1098.8771 + (−0.0056) − 60 × (−18.38455))/(2 × 95.67) = 0.02190 eV/Å², or 0.351 J/m². PET-MAD gave 0.290. The largest force on a held atom is 0.12 eV/Å. The relaxation ends here, since a further step is expected to gain under 0.004 J/m².

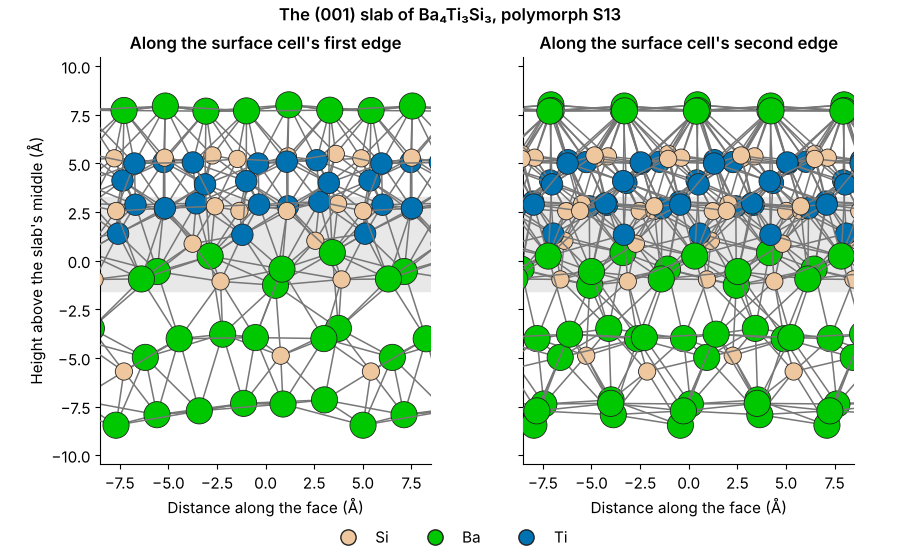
The (001) slab at its lowest point in DFT, seen edge on from two directions, with vacuum above and below. The grey band spans the atoms that were held where the crystal has them.

To test the thickness, the same cut is relaxed in PET-MAD with more repeats and a deeper skin of free atoms, in the cut's own symmetry. It returned:

| Atoms | Thickness (Å) | Energy (eV) | Crystal's energy per atom (eV) | γ (J/m²) |
| --- | --- | --- | --- | --- |
| 60 | 16.08 | −312.5531 | −5.266896 | 0.2898 |
| 120 | 35.51 | −628.6590 | −5.266896 | 0.2821 |
| 180 | 54.95 | −944.7293 | −5.266896 | 0.2773 |

To test the mesh, the first point is run again on 6×4×1, with the crystal on 6×4×3. The crystal's energy and then the slab's:

```
  FREE ENERGIE OF THE ION-ELECTRON SYSTEM (eV)
  ---------------------------------------------------
  free  energy   TOTEN  =     -1103.22415941 eV

  energy  without entropy=    -1102.92374044  energy(sigma->0) =    -1103.07394992

  FREE ENERGIE OF THE ION-ELECTRON SYSTEM (eV)
  ---------------------------------------------------
  free  energy   TOTEN  =     -1099.01019952 eV

  energy  without entropy=    -1098.69374257  energy(sigma->0) =    -1098.85197105
```

With 0.0025 eV of work added back, they give 0.3537 J/m² against 0.3539, a change of −0.0002.

Once relaxed it has Ba outermost. The atom that moved most is Ba 37, by 0.46 Å. The atoms are numbered in the order of VASP's output. In the table x and y lie in the face and z is the height above the slab's middle, all in Å. The move is from the atom's place in the crystal, and a positive outward move is away from the middle. Neighbours are counted out to the bonds' cutoffs.

| Atom | x | y | z | Move | Outward | Neighbours in the crystal, as cut and relaxed |
| --- | --- | --- | --- | --- | --- | --- |
| Si 1 | 6.243 | 4.954 | −5.701 | 0.324 | +0.311 | 7, 7, 7 |
| Si 2 | 1.799 | 0.315 | −4.888 | 0.115 | −0.078 | 8, 8, 8 |
| Si 3 | 7.283 | 9.923 | −1.067 | held |  | 9, 9, 9 |
| Si 4 | 3.153 | 3.444 | −0.967 | held |  | 9, 9, 9 |
| Si 5 | 6.855 | 8.486 | 0.868 | held |  | 8, 8, 8 |
| Si 6 | 2.939 | 2.095 | 1.021 | held |  | 8, 8, 8 |
| Si 7 | 2.886 | 6.981 | 2.540 | held |  | 9, 9, 9 |
| Si 8 | 5.865 | 4.555 | 2.552 | held |  | 9, 9, 9 |
| Si 9 | 6.583 | 0.635 | 2.554 | held |  | 9, 9, 9 |
| Si 10 | 2.208 | 10.893 | 2.557 | held |  | 8, 8, 8 |
| Si 11 | 5.916 | 9.635 | 2.792 | held |  | 10, 10, 10 |
| Si 12 | 2.042 | 3.265 | 2.919 | held |  | 10, 10, 10 |
| Si 13 | 5.215 | 10.786 | 5.230 | 0.007 | −0.007 | 9, 9, 9 |
| Si 14 | 1.369 | 4.458 | 5.259 | 0.018 | −0.018 | 10, 10, 10 |
| Si 15 | 4.511 | 7.048 | 5.293 | 0.013 | −0.013 | 9, 9, 9 |
| Si 16 | 0.687 | 0.683 | 5.360 | 0.005 | −0.004 | 9, 9, 9 |
| Si 17 | 1.458 | 9.505 | 5.408 | 0.003 | −0.002 | 9, 9, 9 |
| Si 18 | 5.139 | 3.147 | 5.488 | 0.013 | −0.012 | 9, 9, 9 |
| Ti 19 | 7.492 | 11.043 | 1.329 | held |  | 13, 13, 13 |
| Ti 20 | 3.538 | 4.654 | 1.387 | held |  | 13, 13, 13 |
| Ti 21 | 5.495 | 7.060 | 2.696 | held |  | 14, 14, 14 |
| Ti 22 | 1.642 | 0.687 | 2.790 | held |  | 14, 14, 14 |
| Ti 23 | 0.770 | 5.547 | 2.875 | held |  | 13, 13, 13 |
| Ti 24 | 4.608 | 11.898 | 2.882 | held |  | 13, 13, 13 |
| Ti 25 | 0.879 | 8.672 | 2.946 | held |  | 14, 14, 14 |
| Ti 26 | 4.544 | 2.307 | 3.031 | 0.010 | 0.000 | 14, 14, 14 |
| Ti 27 | 3.638 | 9.124 | 3.921 | 0.007 | −0.005 | 14, 14, 14 |
| Ti 28 | 7.291 | 2.786 | 3.997 | 0.012 | −0.010 | 14, 14, 14 |
| Ti 29 | 7.532 | 11.242 | 4.085 | 0.005 | −0.003 | 14, 14, 14 |
| Ti 30 | 3.697 | 4.882 | 4.119 | 0.005 | −0.004 | 14, 14, 14 |
| Ti 31 | 2.863 | 11.852 | 4.991 | 0.014 | +0.007 | 13, 13, 13 |
| Ti 32 | 6.541 | 5.492 | 4.992 | 0.020 | +0.006 | 13, 13, 13 |
| Ti 33 | 6.605 | 8.501 | 5.045 | 0.007 | +0.004 | 13, 13, 13 |
| Ti 34 | 1.842 | 6.997 | 5.072 | 0.027 | +0.024 | 13, 13, 13 |
| Ti 35 | 5.559 | 0.626 | 5.087 | 0.021 | +0.019 | 13, 13, 13 |
| Ti 36 | 2.758 | 2.165 | 5.161 | 0.009 | +0.008 | 13, 13, 13 |
| Ba 37 | 4.529 | 4.548 | −8.461 | 0.456 | +0.423 | 12, 9, 6 |
| Ba 38 | 0.465 | 6.654 | −7.921 | 0.266 | +0.253 | 10, 9, 8 |
| Ba 39 | 4.414 | 8.830 | −7.723 | 0.152 | +0.067 | 10, 9, 9 |
| Ba 40 | 3.977 | 0.433 | −7.372 | 0.248 | −0.172 | 8, 8, 8 |
| Ba 41 | 0.641 | 11.109 | −7.338 | 0.160 | −0.077 | 9, 9, 9 |
| Ba 42 | 0.536 | 2.566 | −7.160 | 0.168 | −0.070 | 8, 8, 7 |
| Ba 43 | 3.189 | 6.054 | −4.975 | 0.348 | +0.344 | 11, 11, 9 |
| Ba 44 | 4.347 | 2.535 | −4.008 | 0.132 | +0.007 | 11, 11, 9 |
| Ba 45 | 6.449 | 11.712 | −3.957 | 0.108 | +0.023 | 10, 10, 10 |
| Ba 46 | 6.759 | 7.795 | −4.017 | 0.131 | +0.096 | 10, 10, 10 |
| Ba 47 | 2.745 | 10.029 | −3.782 | 0.106 | +0.012 | 10, 10, 10 |
| Ba 48 | 0.665 | 3.281 | −3.484 | 0.126 | −0.010 | 10, 10, 11 |
| Ba 49 | 1.614 | 0.045 | −1.267 | held |  | 14, 14, 13 |
| Ba 50 | 5.525 | 5.854 | −0.942 | held |  | 12, 12, 11 |
| Ba 51 | 1.587 | 6.668 | −0.561 | held |  | 13, 13, 13 |
| Ba 52 | 5.152 | 0.379 | −0.436 | held |  | 13, 13, 13 |
| Ba 53 | 3.836 | 9.386 | 0.234 | held |  | 16, 16, 16 |
| Ba 54 | 7.467 | 2.967 | 0.413 | held |  | 16, 16, 16 |
| Ba 55 | 7.465 | 11.255 | 7.698 | 0.041 | −0.020 | 14, 13, 13 |
| Ba 56 | 3.751 | 9.171 | 7.685 | 0.061 | −0.054 | 14, 13, 13 |
| Ba 57 | 3.636 | 4.960 | 7.719 | 0.062 | −0.061 | 13, 13, 13 |
| Ba 58 | 7.449 | 2.838 | 7.735 | 0.060 | −0.059 | 13, 13, 13 |
| Ba 59 | 7.441 | 7.083 | 7.949 | 0.086 | −0.001 | 13, 12, 12 |
| Ba 60 | 3.618 | 0.732 | 8.009 | 0.031 | −0.029 | 13, 11, 11 |

These are the cut slab's bonds that have an atom within 2 Å of the outermost ones, with the same pairs of atoms after relaxing.

| Bond | Count | Mean and range as cut (Å) | Relaxed (Å) |
| --- | --- | --- | --- |
| Ba–Ba | 47 | 4.276 (3.80 to 4.54) | 4.285 (3.75 to 4.89) |
| Ba–Si | 23 | 3.467 (3.22 to 3.99) | 3.440 (3.24 to 4.03) |
| Ba–Ti | 22 | 3.775 (3.33 to 4.07) | 3.739 (3.30 to 4.03) |

The surface stress f is the face's pull on the crystal along it. VASP printed these stresses for the slab's lowest point and then for the crystal, where a negative one is tension. x and y are those of the coordinates above, in which the surface cell's edges are (7.533, 0.000) and (0.117, 12.700) Å.

```
  Direction    XX          YY          ZZ          XY          YZ          ZX
  in kB      -2.36704    -2.43143    -2.06935    -0.34208    -0.00071    -0.06996

  Direction    XX          YY          ZZ          XY          YZ          ZX
  in kB      -3.42781    -3.15478    -3.42981     0.11830     0.01467    -0.04781
```

With the slab's cell of 3049.7 Å³, and the 1859.4 Å³ that its atoms fill in the crystal, f = −0.01 (σ_slab V_slab − σ_crystal V_crystal)/2A in N/m. So f_xx = −0.01 × (−2.367 × 3049.7 − (−3.428) × 1859.4)/(2 × 95.67) = 0.04 N/m, and likewise f_yy = 0.08 and f_xy = 0.07. Its principal values are −0.01 and 0.13 N/m. A positive value means that the face would shrink, and each is the mean of the slab's two sides.

At point 1, one step from the lowest, the slab's stress was:

```
  Direction    XX          YY          ZZ          XY          YZ          ZX
  in kB      -2.06050    -2.12940    -0.87449    -0.23820    -0.04176    -0.21611
```

That step changes a principal value by at most 0.06 N/m.

At the starting geometry the slab's stress and the crystal's on the finer mesh were:

```
  Direction    XX          YY          ZZ          XY          YZ          ZX
  in kB      -2.06690    -2.11573    -0.88081    -0.23496    -0.05359    -0.20471

  Direction    XX          YY          ZZ          XY          YZ          ZX
  in kB      -3.46242    -3.20970    -3.47382     0.14575    -0.00661    -0.04732
```

There f_xx, f_yy and f_xy are 0.00, 0.03 and 0.05 N/m on the usual mesh, and −0.01, 0.03 and 0.05 on the finer. The largest change of a principal value is 0.01 N/m.

The error bar of this face's principal stresses, in N/m, is 0.064 for the last step and 0.006 for the mesh, which combine as √(0.064² + 0.006²) = 0.064. It leaves out the thickness and the held atoms.

By Tersoff and Hamann's rule, an STM's current follows the density of the states between the Fermi level and the bias, at the tip. The tip is set to follow the density that those states have on average 2.5 Å above the outermost atom, or 8 times their largest near 5 Å if that is more. From VASP's partial densities the program returned:

| States | Window on the slab's zero (eV) | Levels in it | Density followed (e/Å³) | Lowest and highest tip (Å) | Corrugation (Å) |
| --- | --- | --- | --- | --- | --- |
| filled | 1.93 to 2.43 | 123 | 2.80e−03 | 1.12 and 2.66 | at least 1.54 |
| empty | 2.43 to 2.93 | 128 | 5.09e−03 | 1.35 and 2.74 | at least 1.39 |

The tip is kept between −2.0 and 5 Å. An image that rests on few levels depends on the k-mesh.

#### The (011) face

The slab has 60 atoms in 1 repeat of the crystal, and as cut is 13.9 Å thick between its outermost atoms, with 15.8 Å of vacuum. Its surface cell is 7.533 by 21.073 Å at 95.1°, with an area of 158.14 Å², and its k-mesh is 5×2×1. The cut breaks 15 Ba–Ba bonds, 7 Ba–Si bonds, 7 Si–Ti bonds, 4 Ba–Ti bonds and 8 Ti–Ti bonds in each surface cell. For speed the projectors are applied in real space, here and in the crystal's run. Its two sides differ, so a dipole correction is applied, and the energy is the mean of the two. The 29 atoms nearest the middle are held.

The crystal itself is calculated first, in a cell with the same surface vectors and a 5×2×3 mesh, so that errors of the mesh cancel. VASP printed:

```
  FREE ENERGIE OF THE ION-ELECTRON SYSTEM (eV)
  ---------------------------------------------------
  free  energy   TOTEN  =     -1103.22286188 eV

  energy  without entropy=    -1102.92008964  energy(sigma->0) =    -1103.07147576

 POSITION                                       TOTAL-FORCE (eV/Angst)
 -----------------------------------------------------------------------------------
      4.29810      5.12251      7.73398        -0.003001      0.005929     -0.014445
      1.42664     15.34171     10.15895         0.006985     -0.003576     -0.003009
      5.86273     17.77689      9.29592         0.000268      0.013222     -0.013389
     -0.56048     21.44323      7.99307        -0.010470      0.009790     -0.004982
      5.18933     16.04642     11.29513        -0.019250     -0.003942     -0.003628
      2.15176     18.60433     10.35158        -0.006330     -0.006044      0.009469
     -0.77393     19.09205      7.49544         0.005847     -0.003150      0.022771
      0.68177     12.19727      1.93913         0.021247      0.004369     -0.003368
      2.87032     17.12144      6.72276        -0.018766      0.005299     -0.001181
      7.39634      2.96266      3.56164         0.026266     -0.004957     -0.002760
      5.16054     13.02926      4.25485         0.004492      0.001118      0.008954
      2.08642     15.50232      3.38685        -0.010104      0.007041     -0.009720
      3.45279     19.18466      2.19583         0.012807     -0.012520     -0.011963
      1.38225     13.67444      5.37590         0.000066     -0.000934      0.001295
      5.91105     16.19591      4.46323         0.002611     -0.007006      0.022799
      3.02482     16.85004      1.59673         0.006917     -0.004595      0.005527
      4.51003     14.53741      7.82769         0.005937      0.000029      0.006323
     -0.94370     14.73314      0.83427        -0.016132      0.002287     -0.012256
      3.58378     16.58813      9.26102         0.000108      0.010524     -0.002052
      6.58119     15.29210      9.11863         0.013176     -0.000073     -0.003037
      0.83551     17.31519      8.45900        -0.009828     -0.015944      0.000777
     -0.17500     19.72076     10.00236        -0.013533      0.001615     -0.008012
     -0.01802     17.27291     11.24683         0.008549     -0.015082     -0.002697
      0.77785     16.27493      5.51593         0.010734     -0.007666     -0.006885
      2.69959     11.90040      0.36611        -0.003420      0.023044      0.012935
      1.85563     14.78987      7.66214        -0.023258      0.004525      0.002378
      1.66498     14.61925      0.96698         0.008331     -0.032786      0.034988
     -0.18759     14.25891      3.34001         0.017903      0.040927      0.016301
      2.77479     12.98985      3.18163         0.005648      0.009549     -0.018570
      4.58248     14.99634      2.55414        -0.012557     -0.018637      0.010418
      3.66189     17.38931      4.13832        -0.012171      0.003343      0.001913
      3.69858     14.90956      5.36418         0.003929      0.009067     -0.005368
      4.59034     18.68033     11.39222         0.028546     -0.014897      0.007154
     -0.97171     14.30791      6.25839         0.002508      0.007401     -0.000524
      5.55880     12.41765      1.79758        -0.018997      0.025614     -0.028064
      5.46272     16.92309      6.86012         0.009386     -0.019775      0.002393
      1.27512      4.83371      9.03180         0.010892     -0.013651     -0.018162
      2.03457      5.34466      2.57520        -0.015643     -0.004704      0.007076
      3.75409     19.98507      8.07276        -0.017881      0.003865     -0.011568
      3.74665     13.10082     10.73929         0.012979     -0.009471     -0.019756
      4.43752     23.67652      6.77904        -0.003304      0.002647     -0.011331
      6.06611      5.90257      4.77408        -0.012686     -0.010278     -0.018993
      1.43918     19.79283      5.35648         0.015869     -0.008953     -0.005972
     -0.18966      9.12179      0.95303        -0.002674     -0.008996     -0.009416
      6.08767      4.48752      0.81787        -0.011743     -0.005020     -0.011941
      2.43037      2.87343      5.89572         0.022373      0.009161     -0.000562
      1.81170     22.33026     10.23338         0.011780      0.006331      0.002383
     -0.09794     12.08459      8.89484        -0.001250      0.008196      0.000280
      4.38435      1.50443      2.72057        -0.015658     -0.008618      0.022020
      6.09397      7.84314      8.37073         0.008291     -0.002947     -0.003023
      0.00564     17.77715      2.18975         0.010143      0.016047     -0.001006
     -0.10841     10.74698      4.82576         0.008091     -0.001639     -0.003296
      0.67025      0.74745      1.29923        -0.024901     -0.006947      0.008129
      2.46215      8.64326     10.36166        -0.003510      0.019292      0.004299
      5.40787     22.28500     11.13151        -0.004916     -0.019369      0.016543
      3.60727     11.56214      6.76767        -0.001900      0.004243      0.017564
      2.53916      7.37505      6.24361        -0.012773     -0.001302      0.018875
      4.83652      4.85318     10.95996        -0.002532      0.000180      0.013423
      5.43391     20.43609      4.73319        -0.007371      0.006038     -0.002399
      3.67365      9.74133      2.91901         0.013881      0.012787     -0.003649
 -----------------------------------------------------------------------------------
    total drift:                                0.012644     -0.002158      0.006879
```

Its 60 atoms have −1103.0715 eV, or −18.38452 eV each, and its largest force is 0.049 eV/Å. Those leftover forces are taken off the slab's, and the work that they do is added back to its energy, so that only the face moves the atoms.

The slab's point 1:

```
       N       E                     dE             d eps       ncg     rms          rms(c)
DAV:   1    -0.108867654036E+04   -0.10887E+04   -0.30394E+01  5700   0.178E+01    0.125E+01
DAV:   2    -0.109795275701E+04   -0.92762E+01   -0.46866E+01  6870   0.213E+01    0.198E+01
DAV:   3    -0.108545616475E+04    0.12497E+02   -0.36016E+01  6420   0.177E+01    0.822E+00
DAV:   4    -0.108577498554E+04   -0.31882E+00   -0.56420E+00  6540   0.587E+00    0.648E+00
DAV:   5    -0.108579165892E+04   -0.16673E-01   -0.17058E+00  6840   0.388E+00    0.501E+00
DAV:   6    -0.108570797347E+04    0.83685E-01   -0.88611E-01  6570   0.335E+00    0.273E+00
DAV:   7    -0.108569419264E+04    0.13781E-01   -0.33604E-01  7380   0.242E+00    0.122E+00
DAV:   8    -0.108569071592E+04    0.34767E-02   -0.11574E-01  6960   0.147E+00    0.881E-01
DAV:   9    -0.108568904520E+04    0.16707E-02   -0.45455E-02  6855   0.738E-01    0.488E-01
DAV:  10    -0.108569470122E+04   -0.56560E-02   -0.23457E-02  7035   0.577E-01    0.294E-01
DAV:  11    -0.108569690002E+04   -0.21988E-02   -0.74745E-03  7170   0.405E-01    0.194E-01
DAV:  12    -0.108569944713E+04   -0.25471E-02   -0.27893E-03  7095   0.200E-01    0.136E-01
DAV:  13    -0.108570286650E+04   -0.34194E-02   -0.24880E-03  6810   0.143E-01    0.102E-01
DAV:  14    -0.108570587278E+04   -0.30063E-02   -0.15638E-03  6240   0.125E-01    0.751E-02
DAV:  15    -0.108570828074E+04   -0.24080E-02   -0.10649E-03  5700   0.899E-02    0.613E-02
DAV:  16    -0.108571161562E+04   -0.33349E-02   -0.16190E-03  5760   0.894E-02    0.496E-02
DAV:  17    -0.108571590129E+04   -0.42857E-02   -0.31123E-03  6150   0.860E-02    0.378E-02
DAV:  18    -0.108571792371E+04   -0.20224E-02   -0.13857E-03  5250   0.788E-02    0.327E-02
DAV:  19    -0.108571994354E+04   -0.20198E-02   -0.11694E-03  4860   0.683E-02    0.289E-02
DAV:  20    -0.108572205587E+04   -0.21123E-02   -0.18229E-03  6090   0.740E-02    0.224E-02
DAV:  21    -0.108572332945E+04   -0.12736E-02   -0.12112E-03  4995   0.583E-02    0.182E-02
DAV:  22    -0.108572408305E+04   -0.75360E-03   -0.72366E-04  4410   0.571E-02    0.143E-02
DAV:  23    -0.108572454028E+04   -0.45723E-03   -0.42256E-04  4290   0.517E-02    0.123E-02
DAV:  24    -0.108572502079E+04   -0.48050E-03   -0.42816E-04  4500   0.496E-02    0.933E-03
DAV:  25    -0.108572524442E+04   -0.22363E-03   -0.27847E-04  4230   0.442E-02    0.764E-03
DAV:  26    -0.108572541588E+04   -0.17146E-03   -0.14458E-04  3915   0.393E-02    0.591E-03
DAV:  27    -0.108572554737E+04   -0.13149E-03   -0.12085E-04  3930   0.345E-02    0.540E-03
DAV:  28    -0.108572561898E+04   -0.71611E-04   -0.42210E-05  3645   0.301E-02    0.464E-03
DAV:  29    -0.108572570372E+04   -0.84738E-04   -0.47584E-05  3780   0.259E-02    0.454E-03
DAV:  30    -0.108572579501E+04   -0.91291E-04   -0.33398E-05  3630   0.236E-02    0.374E-03
DAV:  31    -0.108572584584E+04   -0.50830E-04   -0.12844E-05  3315   0.199E-02    0.325E-03
DAV:  32    -0.108572590214E+04   -0.56301E-04   -0.19729E-05  3465   0.188E-02    0.244E-03
DAV:  33    -0.108572595020E+04   -0.48059E-04   -0.30476E-05  3660   0.180E-02    0.167E-03
DAV:  34    -0.108572598573E+04   -0.35527E-04   -0.22042E-05  3525   0.162E-02    0.104E-03
DAV:  35    -0.108572599557E+04   -0.98437E-05   -0.44514E-06  3090   0.144E-02
   1 F= -.10857260E+04 E0= -.10855459E+04  d E =-.360277E+00

  FREE ENERGIE OF THE ION-ELECTRON SYSTEM (eV)
  ---------------------------------------------------
  free  energy   TOTEN  =     -1085.72599557 eV

  energy  without entropy=    -1085.36571895  energy(sigma->0) =    -1085.54585726

 dipolmoment           0.000000      0.000000     -0.075422 electrons x Angstroem

 POSITION                                       TOTAL-FORCE (eV/Angst)
 -----------------------------------------------------------------------------------
      4.65527     17.82379      8.98122         0.069334     -0.100491      0.130545
      3.06582     19.39874      9.69429        -0.167693      0.097010     -0.165063
      2.05275     15.37206     10.45555         0.094256      0.112222      0.171870
      0.21766      2.67234     10.30950         0.074856     -0.074667     -0.016210
      5.16978     13.06661     11.23285        -0.096177      0.106969      0.017290
      5.93645     16.38466     11.52446        -0.114273      0.110555      0.004953
      1.38225     13.67444     12.45804        -0.057600     -0.251099      0.081304
      2.87032     17.12144     13.80489        -0.223342     -0.020546      0.327653
     -0.77393     19.09205     14.57757        -0.078840      0.012408      0.100142
      4.29810      5.12251     14.81611         0.180690     -0.024875      0.164343
      4.51003     14.53741     14.90982         0.017501     -0.091334      0.074879
      1.29605      0.45203     15.07521        -0.027114      0.120964      0.170080
      5.86273     17.77689     16.37805         0.062511     -0.052281     -0.126166
      1.42664     15.34171     17.24108        -0.092003     -0.161066     -0.087826
      2.15176     18.60433     17.43372        -0.038623      0.039056      0.086545
      5.22365     16.11663     18.35965        -0.103798     -0.046325     -0.012821
     -0.79637     19.58757     19.55831         0.061000      0.050166     -0.117461
      0.77552     16.87455     20.84309         0.289796      0.041456     -0.044915
      4.48394     15.29497      9.75864        -0.259342     -0.258559     -0.152686
      2.80968     12.98095     10.47984         0.042266     -0.036035     -0.043948
     -0.30176     14.40743     10.62614         0.130317     -0.299273     -0.000671
      3.47994     17.36174     11.28696         0.121596      0.019924      0.015373
      3.69858     14.90956     12.44631         0.496129      0.111432     -0.059447
      0.77785     16.27493     12.59807        -0.253933      0.088466     -0.112177
     -0.97171     14.30791     13.34052         0.246759      0.301934     -0.178291
      5.46272     16.92309     13.94225         0.009426      0.083915      0.304804
      1.85563     14.78987     14.74427        -0.014347      0.082857      0.285517
      0.83551     17.31519     15.54113         0.100354     -0.053644     -0.201315
     -0.95223     15.29210     16.20076        -0.173952     -0.055098     -0.131093
      3.58378     16.58813     16.34315         0.037606     -0.055860     -0.005168
     -0.17500     19.72076     17.08449         0.227056     -0.053107     -0.615482
      0.00141     17.27932     18.31518        -0.069253     -0.074291      0.231947
      4.58076     18.67301     18.43246         0.340948      0.079100      0.119494
      2.79757     16.66021     19.14739        -0.260682      0.057141     -0.193049
      1.66493     19.04501     19.84194        -0.141015     -0.309334     -0.027810
      5.86000     17.40871     20.47057        -0.218957      0.224871      0.010247
      6.21201      4.15099      7.93475        -0.028657     -0.051747     -0.056957
      5.26702     20.98289      7.96123         0.016665      0.065682      0.059310
      0.49184     17.45672      8.70761        -0.016360      0.020007      0.130129
      2.03343      5.49879      9.55803        -0.017436     -0.173336     -0.027166
      3.56536      1.42472      9.52698         0.062515      0.099456      0.011589
      5.55490     20.21316     11.64885        -0.055693      0.096589     -0.015855
      6.09714      5.65357     11.82161        -0.040268      0.102325     -0.073166
     -0.13351     10.75889     11.44167        -0.133398     -0.038414      0.016972
      1.43918     19.79283     12.43861        -0.204159      0.064825      0.144878
      2.43037      2.87343     12.97785         0.012267      0.141415      0.054159
      2.53916      7.37505     13.32574         0.015805      0.125941     -0.020996
      3.60727     11.56214     13.84980         0.012767     -0.028691     -0.368839
      6.29405      2.68531     13.86117         0.089224     -0.280623     -0.057368
      3.75409     19.98507     15.15489         0.095214      0.054417      0.043083
      6.09397      7.84314     15.45286         0.088705      0.279036     -0.368008
     -0.09794     12.08459     15.97698        -0.013291     -0.011310     -0.069630
      1.27512      4.83371     16.11394         0.055718     -0.200153      0.059717
      3.66823      1.33905     17.31551        -0.190860     -0.123886     -0.000135
      2.46215      8.64326     17.44379        -0.104466      0.128658      0.233144
      3.73458     13.21096     17.95872         0.052371      0.013983     -0.083005
      5.02305      5.17549     18.00014        -0.057950     -0.123869      0.118702
      7.40371      1.30909     18.50821         0.110036      0.176892      0.078496
     -0.23577     14.08432     19.95470         0.084057     -0.116079     -0.134937
      3.30722     15.75910     22.31856        -0.044263      0.056319      0.320496
 -----------------------------------------------------------------------------------
    total drift:                                0.007660      0.005407     -0.002416
```

The slab's point 2:

```
       N       E                     dE             d eps       ncg     rms          rms(c)
DAV:   1    -0.106144462178E+04   -0.10614E+04   -0.20655E+03  5760   0.225E+02    0.368E+01
DAV:   2    -0.108529573209E+04   -0.23851E+02   -0.22722E+02  7380   0.525E+01    0.908E+00
DAV:   3    -0.108739652799E+04   -0.21008E+01   -0.28057E+01  7050   0.276E+01    0.107E+01
DAV:   4    -0.108594421937E+04    0.14523E+01   -0.12419E+01  7425   0.111E+01    0.751E+00
DAV:   5    -0.108587469419E+04    0.69525E-01   -0.23711E+00  7140   0.453E+00    0.622E+00
DAV:   6    -0.108593178884E+04   -0.57095E-01   -0.40025E-01  7380   0.236E+00    0.571E+00
DAV:   7    -0.108592425129E+04    0.75376E-02   -0.13503E-01  7305   0.149E+00    0.468E+00
DAV:   8    -0.108594034215E+04   -0.16091E-01   -0.22927E-01  6495   0.170E+00    0.219E+00
DAV:   9    -0.108595722978E+04   -0.16888E-01   -0.94711E-02  7335   0.127E+00    0.109E+00
DAV:  10    -0.108596343248E+04   -0.62027E-02   -0.24878E-02  7320   0.641E-01    0.648E-01
DAV:  11    -0.108596217864E+04    0.12538E-02   -0.11413E-02  6990   0.485E-01    0.444E-01
DAV:  12    -0.108596273199E+04   -0.55335E-03   -0.12451E-02  7110   0.418E-01    0.220E-01
DAV:  13    -0.108596327823E+04   -0.54624E-03   -0.41416E-03  7380   0.285E-01    0.185E-01
DAV:  14    -0.108596355648E+04   -0.27825E-03   -0.14659E-03  7230   0.157E-01    0.142E-01
DAV:  15    -0.108596377204E+04   -0.21555E-03   -0.94779E-04  7125   0.110E-01    0.932E-02
DAV:  16    -0.108596395940E+04   -0.18737E-03   -0.44186E-04  5655   0.816E-02    0.617E-02
DAV:  17    -0.108596405837E+04   -0.98969E-04   -0.18673E-04  4200   0.573E-02    0.393E-02
DAV:  18    -0.108596416783E+04   -0.10945E-03   -0.13196E-04  4275   0.464E-02    0.211E-02
DAV:  19    -0.108596427707E+04   -0.10924E-03   -0.93845E-05  4050   0.437E-02    0.154E-02
DAV:  20    -0.108596434993E+04   -0.72866E-04   -0.37854E-05  3495   0.401E-02    0.118E-02
DAV:  21    -0.108596447843E+04   -0.12850E-03   -0.92808E-05  4215   0.314E-02    0.762E-03
DAV:  22    -0.108596454675E+04   -0.68317E-04   -0.22473E-05  3375   0.353E-02    0.650E-03
DAV:  23    -0.108596463855E+04   -0.91805E-04   -0.38063E-05  3630   0.238E-02    0.640E-03
DAV:  24    -0.108596472551E+04   -0.86953E-04   -0.22004E-05  3405   0.292E-02    0.462E-03
DAV:  25    -0.108596483280E+04   -0.10729E-03   -0.61505E-05  4200   0.233E-02    0.453E-03
DAV:  26    -0.108596488232E+04   -0.49518E-04   -0.10728E-05  3240   0.249E-02    0.346E-03
DAV:  27    -0.108596498953E+04   -0.10722E-03   -0.64983E-05  3900   0.185E-02    0.246E-03
DAV:  28    -0.108596501074E+04   -0.21205E-04   -0.81910E-06  3240   0.217E-02    0.215E-03
DAV:  29    -0.108596505189E+04   -0.41150E-04   -0.16774E-05  3450   0.151E-02    0.146E-03
DAV:  30    -0.108596508106E+04   -0.29168E-04   -0.21193E-05  3360   0.200E-02    0.105E-03
DAV:  31    -0.108596508544E+04   -0.43837E-05   -0.42735E-06  3060   0.141E-02
   1 F= -.10859651E+04 E0= -.10857919E+04  d E =-.346303E+00

  FREE ENERGIE OF THE ION-ELECTRON SYSTEM (eV)
  ---------------------------------------------------
  free  energy   TOTEN  =     -1085.96508544 eV

  energy  without entropy=    -1085.61878195  energy(sigma->0) =    -1085.79193370

 dipolmoment           0.000000      0.000000     -0.142063 electrons x Angstroem
```

The slab's point 3, which is its lowest:

```
       N       E                     dE             d eps       ncg     rms          rms(c)
DAV:   1    -0.107364412861E+04   -0.10736E+04   -0.95771E+02  5310   0.121E+02    0.300E+01
DAV:   2    -0.108566666856E+04   -0.12023E+02   -0.11578E+02  7320   0.330E+01    0.662E+00
DAV:   3    -0.108727199210E+04   -0.16053E+01   -0.18141E+01  7260   0.178E+01    0.979E+00
DAV:   4    -0.108580644172E+04    0.14656E+01   -0.88114E+00  7425   0.740E+00    0.561E+00
DAV:   5    -0.108595897691E+04   -0.15254E+00   -0.90223E-01  7335   0.272E+00    0.499E+00
DAV:   6    -0.108597062615E+04   -0.11649E-01   -0.16160E-01  7515   0.171E+00    0.444E+00
DAV:   7    -0.108596669315E+04    0.39330E-02   -0.68492E-02  7140   0.954E-01    0.326E+00
DAV:   8    -0.108597738135E+04   -0.10688E-01   -0.94129E-02  6840   0.994E-01    0.140E+00
DAV:   9    -0.108598361046E+04   -0.62291E-02   -0.31848E-02  7185   0.660E-01    0.780E-01
DAV:  10    -0.108598552848E+04   -0.19180E-02   -0.78018E-03  7290   0.350E-01    0.506E-01
DAV:  11    -0.108598541830E+04    0.11019E-03   -0.45762E-03  6870   0.259E-01    0.332E-01
DAV:  12    -0.108598617152E+04   -0.75322E-03   -0.62376E-03  6855   0.253E-01    0.126E-01
DAV:  13    -0.108598650561E+04   -0.33409E-03   -0.18847E-03  7365   0.174E-01    0.135E-01
DAV:  14    -0.108598664690E+04   -0.14129E-03   -0.54018E-04  6180   0.851E-02    0.118E-01
DAV:  15    -0.108598675902E+04   -0.11212E-03   -0.31494E-04  5370   0.630E-02    0.796E-02
DAV:  16    -0.108598687954E+04   -0.12051E-03   -0.24027E-04  5670   0.481E-02    0.362E-02
DAV:  17    -0.108598694705E+04   -0.67513E-04   -0.79565E-05  3750   0.421E-02    0.237E-02
DAV:  18    -0.108598704540E+04   -0.98354E-04   -0.82076E-05  4155   0.348E-02    0.126E-02
DAV:  19    -0.108598714231E+04   -0.96911E-04   -0.52474E-05  3750   0.336E-02    0.879E-03
DAV:  20    -0.108598724209E+04   -0.99774E-04   -0.37543E-05  3645   0.304E-02    0.672E-03
DAV:  21    -0.108598736806E+04   -0.12598E-03   -0.70178E-05  4005   0.295E-02    0.610E-03
DAV:  22    -0.108598745071E+04   -0.82652E-04   -0.19720E-05  3375   0.292E-02    0.554E-03
DAV:  23    -0.108598760179E+04   -0.15108E-03   -0.78996E-05  4110   0.241E-02    0.611E-03
DAV:  24    -0.108598766131E+04   -0.59523E-04   -0.14697E-05  3375   0.255E-02    0.391E-03
DAV:  25    -0.108598777955E+04   -0.11824E-03   -0.60168E-05  3870   0.192E-02    0.266E-03
DAV:  26    -0.108598784514E+04   -0.65595E-04   -0.19658E-05  3495   0.231E-02    0.197E-03
DAV:  27    -0.108598790327E+04   -0.58129E-04   -0.29272E-05  3630   0.176E-02    0.189E-03
DAV:  28    -0.108598793416E+04   -0.30888E-04   -0.10930E-05  3330   0.207E-02    0.151E-03
DAV:  29    -0.108598796379E+04   -0.29633E-04   -0.14753E-05  3360   0.143E-02    0.116E-03
DAV:  30    -0.108598797453E+04   -0.10731E-04   -0.51223E-06  3060   0.181E-02
   1 F= -.10859880E+04 E0= -.10858185E+04  d E =-.338949E+00

  FREE ENERGIE OF THE ION-ELECTRON SYSTEM (eV)
  ---------------------------------------------------
  free  energy   TOTEN  =     -1085.98797453 eV

  energy  without entropy=    -1085.64902561  energy(sigma->0) =    -1085.81850007

 dipolmoment           0.000000      0.000000     -0.188790 electrons x Angstroem

 POSITION                                       TOTAL-FORCE (eV/Angst)
 -----------------------------------------------------------------------------------
      4.69632     17.73266      9.03869         0.009783     -0.000304      0.009767
      3.06107     19.35955      9.61582        -0.015969      0.012753     -0.007938
      2.03744     15.34861     10.51978        -0.003050      0.009334      0.005343
      0.46871      2.41006     10.15167         0.017153     -0.013105      0.009152
      5.12555     13.06076     11.24817         0.008952      0.000062      0.009481
      5.90958     16.34270     11.49037        -0.003361      0.003060      0.028066
      1.38225     13.67444     12.45804        -0.049159     -0.271681      0.136940
      2.87032     17.12144     13.80489        -0.238937      0.000161      0.329056
     -0.77393     19.09205     14.57757        -0.095180     -0.003839      0.077128
      4.29810      5.12251     14.81611         0.216933      0.005911      0.219297
      4.51003     14.53741     14.90982        -0.000279     -0.094198      0.074486
      1.29605      0.45203     15.07521        -0.014588      0.096870      0.189872
      5.86273     17.77689     16.37805         0.083917     -0.050524     -0.017313
      1.42664     15.34171     17.24108        -0.166476     -0.173958     -0.126844
      2.15176     18.60433     17.43372        -0.000364      0.022871      0.116751
      5.20014     16.12581     18.37982        -0.027895      0.029357     -0.031899
     -0.75102     19.60927     19.54561        -0.068562      0.052718     -0.011848
      0.77488     16.86099     20.86302         0.057528      0.029948      0.009107
      4.41756     15.19227      9.73853        -0.022408     -0.009123      0.011898
      2.78037     12.94795     10.45899         0.009281      0.007057     -0.006769
     -0.29970     14.31395     10.62841         0.016661      0.029918      0.009069
      3.46972     17.34532     11.29090        -0.008801     -0.015885     -0.009727
      3.69858     14.90956     12.44631         0.455836      0.032871      0.126228
      0.77785     16.27493     12.59807        -0.430107      0.104299     -0.080364
     -0.97171     14.30791     13.34052         0.237138      0.235875     -0.139817
      5.46272     16.92309     13.94225         0.040578     -0.024400      0.093183
      1.85563     14.78987     14.74427         0.001473      0.082655      0.297011
      0.83551     17.31519     15.54113         0.152614     -0.073877     -0.067108
     -0.95223     15.29210     16.20076        -0.245685     -0.034478     -0.099012
      3.58378     16.58813     16.34315         0.077875     -0.029705     -0.038325
     -0.17500     19.72076     17.08449         0.240674      0.007512     -0.735523
     -0.01464     17.27123     18.34996        -0.007297      0.025080      0.012821
      4.61342     18.70421     18.45277         0.075523     -0.043952     -0.043736
      2.75838     16.65160     19.12508         0.013526     -0.035642      0.054948
      1.68011     19.00696     19.84806        -0.106660     -0.109444      0.031900
      5.82403     17.46691     20.47832         0.048202      0.020034      0.030360
      6.42207      3.98592      7.82637         0.006711     -0.009302     -0.014320
      5.42484     20.84315      7.93639         0.014518     -0.002574      0.006240
      0.49385     17.37757      8.76406        -0.000442      0.007818     -0.002076
      2.18333      5.23205      9.51461        -0.010671     -0.002939      0.005642
      3.82931      1.42927      9.56354        -0.004967     -0.027923      0.008319
      5.51369     20.21918     11.64035         0.004613      0.003677     -0.021500
      6.09052      5.77015     11.78506        -0.008437      0.008504     -0.017365
     -0.22387     10.74263     11.50016         0.003307     -0.031347     -0.010795
      1.43918     19.79283     12.43861        -0.232407      0.099711      0.007083
      2.43037      2.87343     12.97785        -0.002418      0.091191      0.061958
      2.53916      7.37505     13.32574        -0.028247      0.103298     -0.076295
      3.60727     11.56214     13.84980        -0.042140     -0.064258     -0.333576
      6.29405      2.68531     13.86117         0.092523     -0.162289     -0.051144
      3.75409     19.98507     15.15489         0.119272      0.066924      0.073449
      6.09397      7.84314     15.45286         0.080974      0.251336     -0.318605
     -0.09794     12.08459     15.97698         0.017111     -0.007020     -0.076447
      1.27512      4.83371     16.11394         0.037467     -0.216238      0.034531
      3.66823      1.33905     17.31551        -0.201850     -0.152052      0.030609
      2.46215      8.64326     17.44379        -0.097889      0.123515      0.240074
      3.76239     13.21670     17.91687         0.007030     -0.001609      0.004042
      5.02502      5.16042     18.05028        -0.079105     -0.063227      0.000003
      7.40371      1.34537     18.64570         0.103221      0.098824      0.033371
     -0.21442     14.06533     19.93185         0.017879      0.003616     -0.011363
      3.23049     16.15910     22.60278        -0.054919      0.058135     -0.037475
 -----------------------------------------------------------------------------------
    total drift:                               -0.002961      0.009803     -0.002545
```

The whole job in r²SCAN+rVV10, with the crystal's run, took 162 minutes on a machine with 60 CPU cores. For each point the relaxation's driver returned the following. Its force is the largest on a free atom, after the crystal's are taken off.

| Point | Energy (eV) | Work added back (eV) | Largest force (eV/Å) | Surface energy (J/m²) | Expected further fall (J/m²) | Electronic cycles |
| --- | --- | --- | --- | --- | --- | --- |
| 1 | −1085.5459 | 0.0103 | 0.386 | 0.8883 | 0.0130 | 35 |
| 2 | −1085.7919 | 0.0073 | 0.188 | 0.8757 | 0.0040 | 31 |
| 3 | −1085.8185 | 0.0069 | 0.159 | 0.8744 | 0.0017 | 30 |

At the lowest point, γ = (E_slab + W − N e_crystal)/2A = (−1085.8185 + (0.0069) − 60 × (−18.38452))/(2 × 158.14) = 0.05457 eV/Å², or 0.874 J/m². PET-MAD gave 0.889. The largest force on a held atom is 0.77 eV/Å. The relaxation ends here, since a further step is expected to gain under 0.004 J/m².

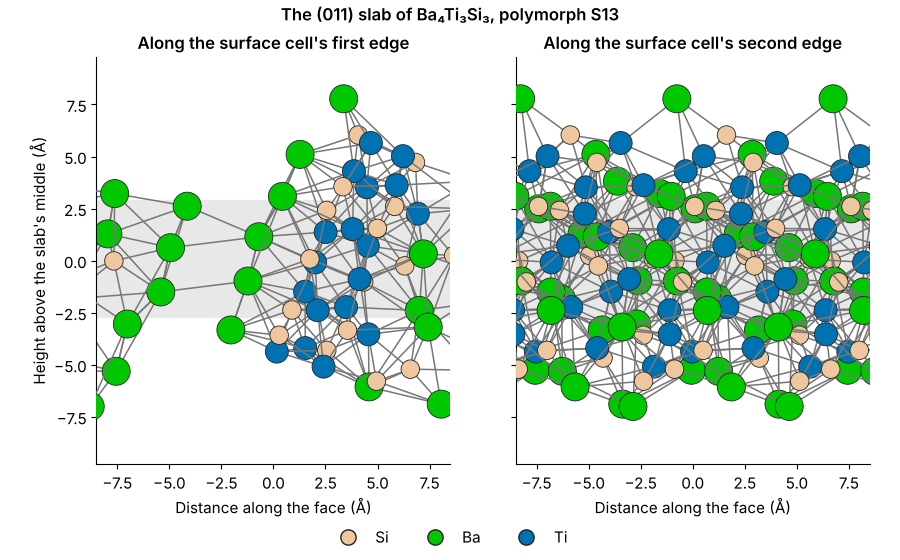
The (011) slab at its lowest point in DFT, seen edge on from two directions, with vacuum above and below. The grey band spans the atoms that were held where the crystal has them.

To test the thickness, the same cut is relaxed in PET-MAD with more repeats and a deeper skin of free atoms, in the cut's own symmetry. It returned:

| Atoms | Thickness (Å) | Energy (eV) | Crystal's energy per atom (eV) | γ (J/m²) |
| --- | --- | --- | --- | --- |
| 60 | 13.86 | −298.4932 | −5.267534 | 0.8895 |
| 180 | 37.38 | −931.6468 | −5.267534 | 0.8363 |

Once relaxed it has Ba outermost. The atom that moved most is Si 1, by 1.92 Å. The atoms are numbered in the order of VASP's output. In the table x and y lie in the face and z is the height above the slab's middle, all in Å. The move is from the atom's place in the crystal, and a positive outward move is away from the middle. Neighbours are counted out to the bonds' cutoffs.

| Atom | x | y | z | Move | Outward | Neighbours in the crystal, as cut and relaxed |
| --- | --- | --- | --- | --- | --- | --- |
| Si 1 | 4.696 | 17.733 | −5.791 | 1.924 | −0.360 | 8, 5, 6 |
| Si 2 | 3.061 | 19.360 | −5.214 | 0.546 | −0.338 | 9, 7, 7 |
| Si 3 | 2.037 | 15.349 | −4.310 | 0.169 | −0.051 | 10, 9, 8 |
| Si 4 | 0.469 | 2.410 | −4.678 | 0.956 | +0.492 | 8, 8, 6 |
| Si 5 | 5.126 | 13.061 | −3.582 | 0.101 | +0.089 | 9, 7, 7 |
| Si 6 | 5.910 | 16.343 | −3.339 | 0.157 | +0.055 | 8, 8, 9 |
| Si 7 | 1.382 | 13.674 | −2.372 | held |  | 9, 9, 9 |
| Si 8 | 2.870 | 17.121 | −1.025 | held |  | 9, 9, 9 |
| Si 9 | −0.774 | 19.092 | −0.252 | held |  | 8, 8, 8 |
| Si 10 | 4.298 | 5.123 | −0.014 | held |  | 7, 7, 7 |
| Si 11 | 4.510 | 14.537 | 0.080 | held |  | 9, 9, 9 |
| Si 12 | 1.296 | 0.452 | 0.245 | held |  | 9, 9, 9 |
| Si 13 | 5.863 | 17.777 | 1.548 | held |  | 10, 10, 10 |
| Si 14 | 1.427 | 15.342 | 2.411 | held |  | 9, 9, 9 |
| Si 15 | 2.152 | 18.604 | 2.604 | held |  | 9, 9, 9 |
| Si 16 | 5.200 | 16.126 | 3.550 | 0.080 | +0.003 | 10, 10, 9 |
| Si 17 | −0.751 | 19.609 | 4.716 | 0.168 | −0.129 | 9, 6, 6 |
| Si 18 | 0.775 | 16.861 | 6.033 | 0.161 | +0.083 | 9, 6, 6 |
| Ti 19 | 4.418 | 15.192 | −5.091 | 0.276 | −0.102 | 14, 9, 9 |
| Ti 20 | 2.780 | 12.948 | −4.371 | 0.200 | −0.195 | 13, 8, 8 |
| Ti 21 | −0.300 | 14.314 | −4.201 | 0.241 | −0.206 | 14, 10, 10 |
| Ti 22 | 3.470 | 17.345 | −3.539 | 0.209 | −0.070 | 13, 13, 12 |
| Ti 23 | 3.699 | 14.910 | −2.383 | held |  | 14, 14, 14 |
| Ti 24 | 0.778 | 16.275 | −2.232 | held |  | 13, 13, 13 |
| Ti 25 | −0.972 | 14.308 | −1.489 | held |  | 13, 13, 13 |
| Ti 26 | 5.463 | 16.923 | −0.887 | held |  | 14, 14, 14 |
| Ti 27 | 1.856 | 14.790 | −0.085 | held |  | 13, 13, 13 |
| Ti 28 | 0.836 | 17.315 | 0.711 | held |  | 14, 14, 14 |
| Ti 29 | −0.952 | 15.292 | 1.371 | held |  | 13, 13, 13 |
| Ti 30 | 3.584 | 16.588 | 1.513 | held |  | 14, 14, 14 |
| Ti 31 | −0.175 | 19.721 | 2.255 | held |  | 13, 13, 13 |
| Ti 32 | −0.015 | 17.271 | 3.520 | 0.021 | +0.021 | 14, 14, 14 |
| Ti 33 | 4.613 | 18.704 | 3.623 | 0.040 | −0.022 | 13, 12, 12 |
| Ti 34 | 2.758 | 16.652 | 4.295 | 0.111 | −0.081 | 13, 12, 12 |
| Ti 35 | 1.680 | 19.007 | 5.018 | 0.426 | +0.041 | 14, 8, 9 |
| Ti 36 | 5.824 | 17.467 | 5.649 | 0.332 | −0.160 | 13, 8, 8 |
| Ba 37 | 6.422 | 3.986 | −7.003 | 0.607 | +0.074 | 9, 6, 5 |
| Ba 38 | −0.252 | −0.148 | −6.893 | 1.360 | +0.445 | 10, 7, 7 |
| Ba 39 | 0.494 | 17.378 | −6.066 | 0.810 | +0.508 | 16, 12, 10 |
| Ba 40 | 2.183 | 5.232 | −5.315 | 0.235 | +0.143 | 8, 7, 7 |
| Ba 41 | 3.829 | 1.429 | −5.266 | 0.609 | +0.239 | 10, 9, 7 |
| Ba 42 | 5.514 | 20.219 | −3.189 | 0.290 | +0.175 | 14, 14, 13 |
| Ba 43 | 6.091 | 5.770 | −3.045 | 0.152 | +0.071 | 8, 8, 8 |
| Ba 44 | −0.224 | 10.743 | −3.330 | 0.424 | +0.408 | 14, 9, 7 |
| Ba 45 | 1.439 | 19.793 | −2.391 | held |  | 13, 13, 13 |
| Ba 46 | 2.430 | 2.873 | −1.852 | held |  | 11, 11, 10 |
| Ba 47 | 2.539 | 7.375 | −1.504 | held |  | 12, 11, 10 |
| Ba 48 | 3.607 | 11.562 | −0.980 | held |  | 14, 13, 13 |
| Ba 49 | 6.294 | 2.685 | −0.969 | held |  | 10, 10, 9 |
| Ba 50 | 3.754 | 19.985 | 0.325 | held |  | 16, 16, 16 |
| Ba 51 | 6.094 | 7.843 | 0.623 | held |  | 10, 9, 9 |
| Ba 52 | −0.098 | 12.085 | 1.147 | held |  | 13, 13, 12 |
| Ba 53 | 1.275 | 4.834 | 1.284 | held |  | 11, 10, 10 |
| Ba 54 | 3.668 | 1.339 | 2.486 | held |  | 12, 10, 10 |
| Ba 55 | 2.462 | 8.643 | 2.614 | held |  | 10, 6, 6 |
| Ba 56 | 3.762 | 13.217 | 3.087 | 0.151 | +0.095 | 13, 13, 12 |
| Ba 57 | 5.025 | 5.160 | 3.221 | 0.361 | +0.008 | 10, 7, 7 |
| Ba 58 | 7.404 | 1.345 | 3.816 | 0.457 | +0.432 | 13, 9, 9 |
| Ba 59 | −0.214 | 14.065 | 5.102 | 0.245 | +0.138 | 13, 12, 10 |
| Ba 60 | 3.230 | 16.159 | 7.773 | 1.909 | +0.843 | 13, 7, 4 |

These are the cut slab's bonds that have an atom within 2 Å of the outermost ones, with the same pairs of atoms after relaxing.

| Bond | Count | Mean and range as cut (Å) | Relaxed (Å) |
| --- | --- | --- | --- |
| Ba–Ba | 21 | 4.154 (3.78 to 4.50) | 4.418 (3.76 to 5.56) |
| Ba–Si | 15 | 3.529 (3.21 to 3.99) | 3.506 (3.09 to 4.66) |
| Si–Si | 2 | 2.439 (2.43 to 2.45) | 3.122 (2.38 to 3.87) |
| Ba–Ti | 7 | 3.853 (3.46 to 4.36) | 4.037 (3.54 to 5.21) |
| Si–Ti | 10 | 2.652 (2.58 to 2.79) | 2.612 (2.51 to 2.71) |
| Ti–Ti | 4 | 2.925 (2.77 to 3.01) | 2.896 (2.82 to 3.08) |

No surface stress is taken from this slab, since a held atom is under more than 0.5 eV/Å or has lost a neighbour.

By Tersoff and Hamann's rule, an STM's current follows the density of the states between the Fermi level and the bias, at the tip. The tip is set to follow the density that those states have on average 2.5 Å above the outermost atom, or 8 times their largest near 5 Å if that is more. From VASP's partial densities the program returned:

| States | Window on the slab's zero (eV) | Levels in it | Density followed (e/Å³) | Lowest and highest tip (Å) | Corrugation (Å) |
| --- | --- | --- | --- | --- | --- |
| filled | 0.32 to 0.82 | 91 | 3.74e−04 | −1.84 and 3.61 | at least 5.45 |
| empty | 0.82 to 1.32 | 107 | 1.04e−03 | −1.85 and 3.38 | at least 5.23 |

The tip is kept between −2.0 and 5 Å. An image that rests on few levels depends on the k-mesh.

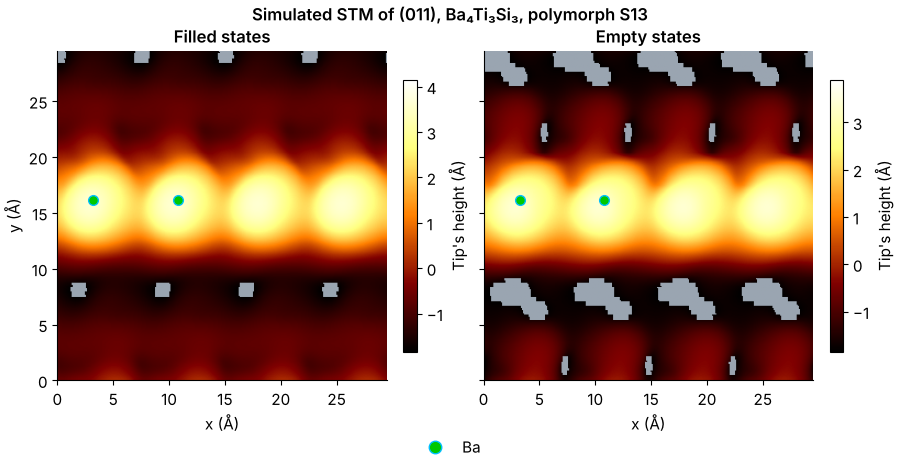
The (011) slab's upper side in a simulated constant-current STM, from its filled and empty states within 0.5 eV of the Fermi level. Heights are from the outermost atom, and the atoms within 1.2 Å of that are marked in the left half. In the grey areas the tip came within 1.5 Å of an atom, or within 0.15 Å of its lowest allowed height, before it reached that current, and gaps of under about 1 Å between such areas are grey too.

#### The (010) face

The slab has 60 atoms in 1 repeat of the crystal, and as cut is 12.1 Å thick between its outermost atoms, with 15.8 Å of vacuum. Its surface cell is 7.533 by 20.108 Å at 95.6°, with an area of 150.75 Å², and its k-mesh is 5×2×1. The cut breaks 17 Ba–Ba bonds, 5 Ba–Ti bonds, 5 Ba–Si bonds, 7 Si–Ti bonds and 9 Ti–Ti bonds in each surface cell. For speed the projectors are applied in real space, here and in the crystal's run. Its two sides differ, so a dipole correction is applied, and the energy is the mean of the two. The 24 atoms nearest the middle are held.

The crystal itself is calculated first, in a cell with the same surface vectors and a 5×2×3 mesh, so that errors of the mesh cancel. VASP printed:

```
  FREE ENERGIE OF THE ION-ELECTRON SYSTEM (eV)
  ---------------------------------------------------
  free  energy   TOTEN  =     -1103.22387073 eV

  energy  without entropy=    -1102.92252905  energy(sigma->0) =    -1103.07319989

 POSITION                                       TOTAL-FORCE (eV/Angst)
 -----------------------------------------------------------------------------------
      2.32469     17.19649      8.88499        -0.002406      0.015016     -0.006977
      1.30976      7.05536      4.51762         0.007262     -0.003218     -0.005120
      5.74584      9.53291      5.25019        -0.002431      0.019197     -0.001780
     -0.67736     13.26509      6.35030        -0.012348      0.013568      0.000515
      5.07245      6.95796      5.85105        -0.020146     -0.002603     -0.000295
      2.03487      9.58213      6.59058        -0.006089     -0.012673      0.003178
     -0.89082     11.65503      4.56609         0.005462     -0.015804      0.016135
      0.68177      6.31506      8.35312         0.021823      0.004048      0.000270
      2.75343     10.51451      2.78296        -0.021421      0.006055     -0.002059
      5.42293     17.90047      4.23980         0.026384     -0.002738     -0.007795
      5.16054      5.62757     10.71578        -0.001337     -0.004810      0.006312
      2.08642      8.13869     11.46658        -0.010814      0.011603     -0.006649
      3.33591     14.84397      0.33229         0.015932     -0.005223     -0.019162
      1.38225      5.49090     12.00199        -0.002254     -0.001028      0.001071
      5.79416     11.09329      0.41081         0.004217     -0.015753      0.016775
      3.02482     10.28107     10.81000         0.008030     -0.009118      0.004116
      4.39315      7.77437      2.15866         0.005653     -0.003504      0.005549
     -0.94370      9.01618      8.94918        -0.022922      0.010168     -0.011680
      3.46690      8.59151      4.52344         0.003692      0.006148      0.007749
      6.46430      7.62649      3.64668         0.008425     -0.001721      0.003386
      0.71862      9.65109      4.30170        -0.004156     -0.012333     -0.009087
     -0.29189     10.69070      6.96401        -0.014824      0.007901     -0.001616
     -0.13491      7.97877      6.53265         0.012281     -0.015993     -0.004383
      0.66096     10.53867      1.30904         0.014070      0.000673     -0.012599
      2.69959      6.99914      6.90587         0.000403      0.017048      0.032315
      1.73875      8.07593      2.17305        -0.018061      0.006347      0.003640
      1.66498      8.84605      8.98963         0.009746     -0.052842      0.008651
     -0.18759      7.16010     10.69805         0.018890      0.026882      0.032991
      2.77479      6.22630      9.82422         0.009642      0.026633     -0.015120
      4.58248      8.21857     10.49548        -0.017018     -0.025176     -0.004236
      3.54500     12.24986      0.84913        -0.013710     -0.001642      0.000411
      3.58169      9.52304      0.38397         0.001836      0.013293      0.001058
      4.47346      9.03216      7.47728         0.023482     -0.024662     -0.007111
      6.44482      8.51078      0.75400        -0.003030      0.006143     -0.001178
      5.55880      6.57655      8.36809        -0.022256      0.043069     -0.004420
      5.34584     10.27331      2.77756         0.007809     -0.019211     -0.011740
     -0.69829     16.20021      9.76544         0.010934     -0.000815     -0.022509
      2.03457      0.39647      4.84126        -0.014978     -0.006440      0.005067
      3.63720     12.03838      5.55797        -0.016932      0.011042     -0.006245
      3.62976      4.90111      3.67048         0.013382     -0.000437     -0.019770
      4.32063     15.78553      6.68021        -0.002786      0.008211     -0.004723
      6.06611     -0.44413      6.94832        -0.011273      0.003693     -0.020764
      1.32229     13.47891      3.24712         0.017568     -0.005798     -0.010956
     -0.18966      4.40594      5.74809        -0.004514     -0.002499     -0.005184
      6.08767      0.73551      2.91566        -0.012115      0.002215     -0.012308
      0.45695     16.45678      6.07601         0.023741      0.005187      0.006655
      1.69481     12.66645      8.68426         0.012644      0.002892      0.006422
     -0.21483      5.16261      1.58090         0.002299      0.004625      0.001860
      2.41093     17.21474      2.70240        -0.015775     -0.019878      0.010600
      6.09397     -0.98728     10.99884         0.009937      0.000299     -0.006016
      0.00564     10.68280     11.83461         0.011185      0.011379      0.006553
     -0.10841      3.44539      9.83668         0.009185      0.005392     -0.005440
     -1.30316     17.43739      1.10751        -0.024671     -0.008783      0.000022
      2.34526      1.51614      0.74569        -0.004067      0.011772      0.014352
      5.29098     12.10209      9.38441        -0.005649     -0.024689      0.003541
      3.60727      2.96392     11.88697        -0.000876     -0.001993      0.011832
      2.53916     -0.11615      9.00262        -0.012283     -0.010847      0.016318
      2.86310     15.08300     11.33706        -0.001280     -0.008442      0.010614
      5.31702     14.36564      3.12075        -0.007151      0.004217      0.000432
      3.67365      3.75205      7.70291         0.013657      0.015959      0.008532
 -----------------------------------------------------------------------------------
    total drift:                               -0.008504      0.001364     -0.017067
```

Its 60 atoms have −1103.0732 eV, or −18.38455 eV each, and its largest force is 0.054 eV/Å. Those leftover forces are taken off the slab's, and the work that they do is added back to its energy, so that only the face moves the atoms.

The slab's point 1:

```
       N       E                     dE             d eps       ncg     rms          rms(c)
DAV:   1    -0.109208086126E+04   -0.10921E+04   -0.35714E+01  6045   0.171E+01    0.159E+01
DAV:   2    -0.111460413637E+04   -0.22523E+02   -0.10601E+02  6930   0.383E+01    0.257E+01
DAV:   3    -0.108721631342E+04    0.27388E+02   -0.54493E+01  6900   0.198E+01    0.130E+01
DAV:   4    -0.108618879841E+04    0.10275E+01   -0.91438E+00  6540   0.998E+00    0.819E+00
DAV:   5    -0.108608066744E+04    0.10813E+00   -0.36668E+00  7245   0.621E+00    0.584E+00
DAV:   6    -0.108605398657E+04    0.26681E-01   -0.16371E+00  7050   0.432E+00    0.435E+00
DAV:   7    -0.108603013087E+04    0.23856E-01   -0.59340E-01  6870   0.309E+00    0.268E+00
DAV:   8    -0.108603702889E+04   -0.68980E-02   -0.42313E-01  7020   0.248E+00    0.168E+00
DAV:   9    -0.108601297228E+04    0.24057E-01   -0.16233E-01  6960   0.146E+00    0.641E-01
DAV:  10    -0.108602277548E+04   -0.98032E-02   -0.42369E-02  7125   0.692E-01    0.434E-01
DAV:  11    -0.108602610903E+04   -0.33336E-02   -0.12667E-02  7230   0.520E-01    0.346E-01
DAV:  12    -0.108603133150E+04   -0.52225E-02   -0.82196E-03  6990   0.324E-01    0.187E-01
DAV:  13    -0.108603690961E+04   -0.55781E-02   -0.63335E-03  7290   0.249E-01    0.176E-01
DAV:  14    -0.108603960767E+04   -0.26981E-02   -0.17141E-03  6450   0.181E-01    0.127E-01
DAV:  15    -0.108604402786E+04   -0.44202E-02   -0.25614E-03  6285   0.129E-01    0.732E-02
DAV:  16    -0.108604810205E+04   -0.40742E-02   -0.18229E-03  6255   0.117E-01    0.631E-02
DAV:  17    -0.108605254798E+04   -0.44459E-02   -0.25259E-03  6120   0.932E-02    0.488E-02
DAV:  18    -0.108605548556E+04   -0.29376E-02   -0.19429E-03  5715   0.895E-02    0.366E-02
DAV:  19    -0.108605766250E+04   -0.21769E-02   -0.15252E-03  5520   0.784E-02    0.309E-02
DAV:  20    -0.108605897315E+04   -0.13106E-02   -0.80853E-04  4890   0.696E-02    0.275E-02
DAV:  21    -0.108606084809E+04   -0.18749E-02   -0.16772E-03  5595   0.697E-02    0.237E-02
DAV:  22    -0.108606182976E+04   -0.98168E-03   -0.10383E-03  4740   0.632E-02    0.185E-02
DAV:  23    -0.108606239223E+04   -0.56247E-03   -0.60454E-04  4590   0.578E-02    0.137E-02
DAV:  24    -0.108606277224E+04   -0.38001E-03   -0.48560E-04  4515   0.551E-02    0.127E-02
DAV:  25    -0.108606297354E+04   -0.20131E-03   -0.20720E-04  4050   0.489E-02    0.116E-02
DAV:  26    -0.108606318783E+04   -0.21429E-03   -0.34746E-04  4230   0.464E-02    0.104E-02
DAV:  27    -0.108606330126E+04   -0.11343E-03   -0.80000E-05  3825   0.432E-02    0.703E-03
DAV:  28    -0.108606344176E+04   -0.14050E-03   -0.85431E-05  4035   0.330E-02    0.529E-03
DAV:  29    -0.108606357981E+04   -0.13805E-03   -0.48145E-05  3705   0.314E-02    0.380E-03
DAV:  30    -0.108606368953E+04   -0.10972E-03   -0.25913E-05  3600   0.230E-02    0.329E-03
DAV:  31    -0.108606378597E+04   -0.96440E-04   -0.21095E-05  3450   0.234E-02    0.180E-03
DAV:  32    -0.108606384740E+04   -0.61435E-04   -0.21409E-05  3570   0.196E-02    0.131E-03
DAV:  33    -0.108606388076E+04   -0.33361E-04   -0.97938E-06  3240   0.194E-02    0.948E-04
DAV:  34    -0.108606390688E+04   -0.26117E-04   -0.18374E-05  3270   0.163E-02    0.618E-04
DAV:  35    -0.108606392203E+04   -0.15150E-04   -0.10503E-05  3240   0.159E-02
   1 F= -.10860639E+04 E0= -.10858901E+04  d E =-.347662E+00

  FREE ENERGIE OF THE ION-ELECTRON SYSTEM (eV)
  ---------------------------------------------------
  free  energy   TOTEN  =     -1086.06392203 eV

  energy  without entropy=    -1085.71626044  energy(sigma->0) =    -1085.89009123

 dipolmoment           0.000000      0.000000      0.234822 electrons x Angstroem

 POSITION                                       TOTAL-FORCE (eV/Angst)
 -----------------------------------------------------------------------------------
      4.48575      7.61496      8.48142         0.067084      0.058184      0.019130
      2.86932     10.51016      9.26883        -0.045598     -0.127175     -0.120156
      5.39947     17.98216     10.53085        -0.052991     -0.097807      0.025599
      1.35399      7.08431     10.81402         0.023626     -0.073635      0.044877
     -0.84724     11.71118     10.76872        -0.054442     -0.188735      0.178538
      5.76436      9.56229     11.58880         0.031747      0.063231      0.104551
      5.07245      6.95796     12.17015         0.063737     -0.241164      0.436298
     -0.67736     13.26509     12.66939        -0.171794      0.000994     -0.238534
      2.03487      9.58213     12.90968        -0.012537     -0.105029      0.005377
      0.68177      6.31506     14.67222         0.046206     -0.116858      0.032470
      2.32469     17.19649     15.20409         0.067551     -0.146955      0.078870
      6.58972      9.01618     15.26827         0.033712      0.141175     -0.020601
      5.12861      5.56377     17.00758         0.041458      0.077568      0.046161
      3.06018     10.24891     16.90620        -0.188142     -0.027820      0.021570
      2.11850      8.18578     17.71363         0.164058      0.130231     -0.086945
      1.40196      5.50250     18.31776        -0.000504      0.150626      0.033441
      3.50117     11.92493     18.53322         0.019543      0.054431      0.041180
      5.98720      8.13380     19.21413         0.058975     -0.103232      0.280332
      2.05305      8.24906      8.63100        -0.041652      0.157909      0.054945
      5.34093      9.99511      9.17105         0.124484     -0.033810     -0.235062
      6.47195      7.58412     10.09677        -0.229812      0.334576      0.002011
      0.72235      9.66085     10.64110         0.298676     -0.016557     -0.023222
      3.52030      8.55352     10.87200         0.025564      0.086654      0.042459
     -0.13491      7.97877     12.85174         0.057445     -0.118781     -0.034716
      2.69959      6.99914     13.22497         0.089365     -0.118648      0.163649
     -0.29189     10.69070     13.28311        -0.114895      0.102313      0.001666
      4.47346      9.03216     13.79638        -0.066126     -0.115361      0.225509
      5.55880      6.57655     14.68718        -0.185601      0.150591     -0.199746
      1.66498      8.84605     15.30873        -0.299651     -0.290936     -0.801463
      2.77479      6.22630     16.14332         0.112595      0.093824     -0.214767
      4.62527      8.16483     16.83975        -0.080327      0.062684     -0.179352
     -0.17884      7.19264     17.00312         0.167653     -0.021913      0.233422
      3.73861      6.67057     18.95390        -0.089555     -0.143045      0.268844
      6.54271      5.63472     19.12726        -0.148793     -0.156407     -0.177117
      3.77018      9.44820     19.24668         0.100764      0.028030      0.113934
      0.91581      7.52736     19.78228        -0.116563      0.175492     -0.090242
     -0.46598      5.99134      7.40067         0.062700     -0.146591     -0.241310
      2.22435     17.29412      8.90305         0.079341     -0.015138      0.039964
      6.30109      0.72760      9.13102        -0.046300      0.063057     -0.053938
      5.50560     14.73643      9.57367         0.043458      0.019670      0.004142
      1.02510     12.60643      8.21812         0.057304     -0.008958     -0.026435
      3.59850      4.90809      9.84822        -0.083823     -0.078757     -0.005941
      2.11264      0.43277     11.11386        -0.001029     -0.071197     -0.030337
      3.63720     12.03838     11.87706        -0.277097      0.429721     -0.258265
     -0.18966      4.40594     12.06718         0.025482      0.060751     -0.189485
      0.45695     16.45678     12.39510         0.083330     -0.090739     -0.029675
      4.32063     15.78553     12.99931        -0.051782      0.140792      0.068223
      4.09269     19.56690     13.26742         0.024668      0.006830     -0.103695
      3.67365      3.75205     14.02201         0.055566     -0.098982      0.166085
      1.69481     12.66645     15.00336         0.090417      0.103616      0.134354
      0.56575     19.89488     15.32172        -0.096212      0.059929      0.198328
      5.29098     12.10209     15.70350         0.325825      0.096277     -0.061438
     -0.69829     16.20021     16.08453        -0.305121      0.043139      0.189782
     -0.10841      3.44539     16.15578         0.064697     -0.067904      0.294015
      3.87052     19.04829     17.41714         0.079029      0.035782     -0.047568
      2.52107     15.16376     17.90780        -0.011437     -0.014344     -0.012757
      0.13548     10.68732     18.30172         0.051304      0.061498     -0.089243
      3.54147      3.22264     18.84428         0.130556     -0.168073     -0.077577
      0.02146     18.45224     19.59049        -0.040664      0.038898      0.119600
      5.67456     13.91960     19.87298         0.044530     -0.023918     -0.019736
 -----------------------------------------------------------------------------------
    total drift:                               -0.007126      0.000860     -0.001449
```

The slab's point 2, which is its lowest:

```
       N       E                     dE             d eps       ncg     rms          rms(c)
DAV:   1    -0.107515580911E+04   -0.10752E+04   -0.10217E+03  5400   0.176E+02    0.160E+01
DAV:   2    -0.108566665486E+04   -0.10511E+02   -0.93185E+01  7215   0.328E+01    0.414E+00
DAV:   3    -0.108620985455E+04   -0.54320E+00   -0.82673E+00  7785   0.150E+01    0.385E+00
DAV:   4    -0.108619525274E+04    0.14602E-01   -0.12222E+00  7470   0.552E+00    0.311E+00
DAV:   5    -0.108622531443E+04   -0.30062E-01   -0.46550E-01  7680   0.226E+00    0.292E+00
DAV:   6    -0.108621567223E+04    0.96422E-02   -0.16606E-01  7185   0.138E+00    0.253E+00
DAV:   7    -0.108622161131E+04   -0.59391E-02   -0.81045E-02  7035   0.111E+00    0.172E+00
DAV:   8    -0.108623714755E+04   -0.15536E-01   -0.83927E-02  6840   0.114E+00    0.594E-01
DAV:   9    -0.108624332146E+04   -0.61739E-02   -0.23266E-02  7245   0.612E-01    0.376E-01
DAV:  10    -0.108624239166E+04    0.92981E-03   -0.79437E-03  7575   0.403E-01    0.257E-01
DAV:  11    -0.108624202265E+04    0.36901E-03   -0.63566E-03  7185   0.319E-01    0.166E-01
DAV:  12    -0.108624229065E+04   -0.26800E-03   -0.28763E-03  7530   0.205E-01    0.115E-01
DAV:  13    -0.108624242358E+04   -0.13293E-03   -0.10279E-03  6855   0.119E-01    0.879E-02
DAV:  14    -0.108624257542E+04   -0.15185E-03   -0.62858E-04  6465   0.938E-02    0.498E-02
DAV:  15    -0.108624266131E+04   -0.85881E-04   -0.26820E-04  5220   0.658E-02    0.306E-02
DAV:  16    -0.108624273480E+04   -0.73495E-04   -0.13560E-04  3930   0.480E-02    0.185E-02
DAV:  17    -0.108624278983E+04   -0.55031E-04   -0.86000E-05  3885   0.438E-02    0.130E-02
DAV:  18    -0.108624283658E+04   -0.46746E-04   -0.72826E-05  4050   0.394E-02    0.902E-03
DAV:  19    -0.108624288416E+04   -0.47580E-04   -0.44024E-05  3675   0.352E-02    0.656E-03
DAV:  20    -0.108624293642E+04   -0.52261E-04   -0.31176E-05  3480   0.287E-02    0.489E-03
DAV:  21    -0.108624298053E+04   -0.44115E-04   -0.32629E-05  3585   0.288E-02    0.355E-03
DAV:  22    -0.108624302195E+04   -0.41419E-04   -0.19795E-05  3330   0.238E-02    0.288E-03
DAV:  23    -0.108624305881E+04   -0.36855E-04   -0.23224E-05  3480   0.232E-02    0.239E-03
DAV:  24    -0.108624309999E+04   -0.41179E-04   -0.22847E-05  3465   0.197E-02    0.184E-03
DAV:  25    -0.108624313719E+04   -0.37203E-04   -0.11564E-05  3240   0.200E-02    0.152E-03
DAV:  26    -0.108624316433E+04   -0.27141E-04   -0.23577E-05  3540   0.174E-02    0.111E-03
DAV:  27    -0.108624318353E+04   -0.19196E-04   -0.13456E-05  3195   0.176E-02    0.922E-04
DAV:  28    -0.108624320083E+04   -0.17304E-04   -0.10101E-05  3240   0.149E-02
   1 F= -.10862432E+04 E0= -.10860741E+04  d E =-.338212E+00

  FREE ENERGIE OF THE ION-ELECTRON SYSTEM (eV)
  ---------------------------------------------------
  free  energy   TOTEN  =     -1086.24320083 eV

  energy  without entropy=    -1085.90498932  energy(sigma->0) =    -1086.07409508

 dipolmoment           0.000000      0.000000      0.257545 electrons x Angstroem

 POSITION                                       TOTAL-FORCE (eV/Angst)
 -----------------------------------------------------------------------------------
      4.47283      7.62877      8.46654         0.036926     -0.028326      0.008002
      2.92730     10.47091      9.22334        -0.033814     -0.035932      0.015681
      5.27510     17.94425     10.53818         0.007946      0.001433     -0.010819
      1.34870      7.07897     10.82989        -0.018518      0.046611     -0.053463
     -0.82025     11.68596     10.79549         0.009778     -0.008268      0.015553
      5.77746      9.57317     11.58684        -0.005773      0.016041     -0.007331
      5.07245      6.95796     12.17015         0.070146     -0.220799      0.321837
     -0.67736     13.26509     12.66939        -0.146281      0.034308     -0.197479
      2.03487      9.58213     12.90968         0.040349     -0.104370      0.086583
      0.68177      6.31506     14.67222         0.020227     -0.079942      0.121031
      2.32469     17.19649     15.20409         0.078152     -0.148654      0.040929
      6.58972      9.01618     15.26827         0.065925      0.081818      0.018168
      5.12866      5.59668     17.01233        -0.005089     -0.028831      0.022884
      3.03768     10.26607     16.92088         0.021536     -0.009015      0.000590
      2.15606      8.20060     17.71852        -0.003377     -0.007522      0.002688
      1.42569      5.52281     18.35574         0.022977     -0.029472      0.006754
      3.50180     11.94214     18.54868         0.007898     -0.003833     -0.002377
      5.97622      8.09607     19.28697         0.041289      0.017742      0.011010
      2.01080      8.23891      8.62892         0.014476      0.034355      0.045107
      5.41499     10.00247      9.13099         0.025712     -0.082474      0.016757
      6.45679      7.62991     10.05959         0.060178      0.076148      0.011695
      0.78123      9.66188     10.63803        -0.058259     -0.047852     -0.008306
      3.52894      8.56084     10.87332         0.040165     -0.003194     -0.020341
     -0.13491      7.97877     12.85174         0.075168     -0.112302      0.005900
      2.69959      6.99914     13.22497         0.078012     -0.120279      0.126421
     -0.29189     10.69070     13.28311        -0.031887      0.116118      0.092191
      4.47346      9.03216     13.79638        -0.004681     -0.086378      0.173720
      5.55880      6.57655     14.68718        -0.165643      0.205722     -0.175248
      1.66498      8.84605     15.30873        -0.229478     -0.310799     -0.700727
      2.77479      6.22630     16.14332         0.148790      0.193692     -0.170199
      4.63134      8.18677     16.84165        -0.055892     -0.039679     -0.037131
     -0.15339      7.19574     17.03976         0.011230      0.045802      0.000152
      3.73336      6.65625     19.00383        -0.016321     -0.000427      0.051509
      6.53380      5.59359     19.09607         0.005870      0.004388      0.023359
      3.79319      9.46315     19.26643        -0.039969     -0.006282     -0.008173
      0.91259      7.57700     19.77340        -0.015879     -0.031062     -0.003133
     -0.50828      5.97188      7.26135        -0.053649     -0.047049     -0.060903
      2.42435     17.22198      8.87368         0.021571     -0.024275      0.016580
      6.19202      0.79220      9.14957        -0.006671      0.008405     -0.010018
      5.62575     14.71693      9.58773         0.006912      0.002135     -0.011284
      1.10715     12.59324      8.22178        -0.004766      0.005241     -0.023196
      3.53556      4.90181      9.81872         0.012814      0.016426     -0.025910
      2.07223      0.31873     11.04151        -0.007119     -0.019233     -0.009762
      3.63720     12.03838     11.87706        -0.225038      0.376355     -0.399128
     -0.18966      4.40594     12.06718         0.002639      0.064197     -0.189957
      0.45695     16.45678     12.39510         0.115894     -0.078947     -0.048508
      4.32063     15.78553     12.99931        -0.067622      0.098767      0.092304
      4.09269     19.56690     13.26742        -0.021117      0.015386     -0.089539
      3.67365      3.75205     14.02201         0.047735     -0.121239      0.095761
      1.69481     12.66645     15.00336         0.085756      0.135110      0.139727
      0.56575     19.89488     15.32172        -0.079563      0.043795      0.210868
      5.29098     12.10209     15.70350         0.279613      0.096676     -0.062381
     -0.69829     16.20021     16.08453        -0.269429      0.063407      0.232348
     -0.10841      3.44539     16.15578         0.075612     -0.004230      0.317621
      3.90192     19.07323     17.38026        -0.009301      0.000400     -0.010429
      2.53980     15.18658     17.92589         0.006522     -0.009943      0.015905
      0.11764     10.67322     18.25551         0.009276      0.002872      0.028489
      3.60689      3.13784     18.72410         0.007444      0.025068     -0.039825
     -0.03755     18.44056     19.70653         0.002769      0.019725      0.017116
      5.73686     13.86969     19.86714         0.017831      0.002467     -0.009673
 -----------------------------------------------------------------------------------
    total drift:                                0.000882      0.001863     -0.002186
```

The whole job in r²SCAN+rVV10, with the crystal's run, took 164 minutes on a machine with 60 CPU cores. For each point the relaxation's driver returned the following. Its force is the largest on a free atom, after the crystal's are taken off.

| Point | Energy (eV) | Work added back (eV) | Largest force (eV/Å) | Surface energy (J/m²) | Expected further fall (J/m²) | Electronic cycles |
| --- | --- | --- | --- | --- | --- | --- |
| 1 | −1085.8901 | 0.0235 | 0.412 | 0.9144 | 0.0091 | 35 |
| 2 | −1086.0741 | 0.0218 | 0.094 | 0.9045 | 0.0005 | 28 |

At the lowest point, γ = (E_slab + W − N e_crystal)/2A = (−1086.0741 + (0.0218) − 60 × (−18.38455))/(2 × 150.75) = 0.05645 eV/Å², or 0.904 J/m². PET-MAD gave 0.915. The largest force on a held atom is 0.80 eV/Å. The relaxation ends here, since a further step is expected to gain under 0.004 J/m².

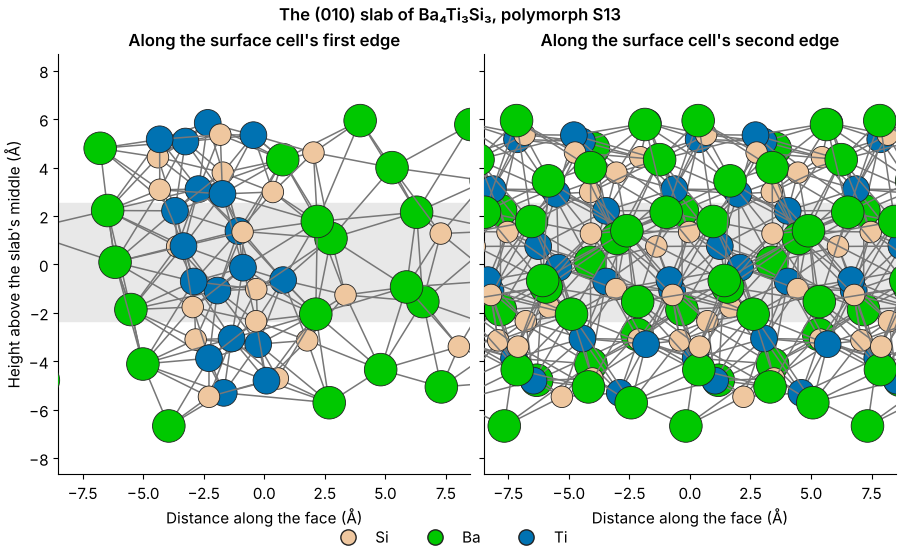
The (010) slab at its lowest point in DFT, seen edge on from two directions, with vacuum above and below. The grey band spans the atoms that were held where the crystal has them.

To test the thickness, the same cut is relaxed in PET-MAD with more repeats and a deeper skin of free atoms, in the cut's own symmetry. It returned:

| Atoms | Thickness (Å) | Energy (eV) | Crystal's energy per atom (eV) | γ (J/m²) |
| --- | --- | --- | --- | --- |
| 60 | 12.06 | −298.8478 | −5.267921 | 0.9155 |
| 120 | 24.40 | −615.6144 | −5.267921 | 0.8787 |
| 180 | 36.73 | −931.7995 | −5.267921 | 0.8729 |

Once relaxed it has Ba, Ti and Si outermost on top and Ba below. The atom that moved most is Ba 41, by 1.62 Å. The atoms are numbered in the order of VASP's output. In the table x and y lie in the face and z is the height above the slab's middle, all in Å. The move is from the atom's place in the crystal, and a positive outward move is away from the middle. Neighbours are counted out to the bonds' cutoffs.

| Atom | x | y | z | Move | Outward | Neighbours in the crystal, as cut and relaxed |
| --- | --- | --- | --- | --- | --- | --- |
| Si 1 | 4.473 | 7.629 | −5.465 | 0.166 | +0.011 | 9, 6, 6 |
| Si 2 | 2.927 | 10.471 | −4.708 | 0.216 | −0.121 | 9, 6, 6 |
| Si 3 | 5.275 | 17.944 | −3.393 | 0.156 | +0.021 | 8, 7, 7 |
| Si 4 | 1.349 | 7.079 | −3.101 | 0.046 | +0.007 | 9, 9, 8 |
| Si 5 | −0.820 | 11.686 | −3.136 | 0.118 | +0.090 | 8, 8, 8 |
| Si 6 | 5.777 | 9.573 | −2.344 | 0.054 | −0.018 | 10, 10, 10 |
| Si 7 | 5.072 | 6.958 | −1.761 | held |  | 10, 10, 10 |
| Si 8 | −0.677 | 13.265 | −1.262 | held |  | 9, 9, 8 |
| Si 9 | 2.035 | 9.582 | −1.022 | held |  | 9, 9, 9 |
| Si 10 | 0.682 | 6.315 | 0.741 | held |  | 9, 9, 9 |
| Si 11 | 2.325 | 17.196 | 1.273 | held |  | 7, 7, 7 |
| Si 12 | 6.590 | 9.016 | 1.337 | held |  | 9, 9, 9 |
| Si 13 | 5.129 | 5.597 | 3.081 | 0.050 | −0.023 | 9, 9, 9 |
| Si 14 | 3.038 | 10.266 | 2.990 | 0.209 | −0.208 | 8, 8, 8 |
| Si 15 | 2.156 | 8.201 | 3.787 | 0.115 | −0.067 | 10, 10, 10 |
| Si 16 | 1.426 | 5.523 | 4.425 | 0.064 | +0.035 | 9, 8, 8 |
| Si 17 | 3.502 | 11.942 | 4.617 | 0.457 | −0.437 | 9, 6, 7 |
| Si 18 | 5.976 | 8.096 | 5.356 | 0.234 | +0.223 | 8, 7, 7 |
| Ti 19 | 2.011 | 8.239 | −5.302 | 0.345 | −0.137 | 13, 8, 9 |
| Ti 20 | 5.415 | 10.002 | −4.800 | 0.282 | −0.034 | 14, 9, 9 |
| Ti 21 | 6.457 | 7.630 | −3.872 | 0.094 | −0.094 | 13, 12, 12 |
| Ti 22 | 0.781 | 9.662 | −3.293 | 0.066 | −0.017 | 14, 13, 13 |
| Ti 23 | 3.529 | 8.561 | −3.058 | 0.076 | −0.031 | 14, 14, 14 |
| Ti 24 | −0.135 | 7.979 | −1.079 | held |  | 14, 14, 14 |
| Ti 25 | 2.700 | 6.999 | −0.706 | held |  | 13, 13, 13 |
| Ti 26 | −0.292 | 10.691 | −0.648 | held |  | 13, 13, 13 |
| Ti 27 | 4.473 | 9.032 | −0.135 | held |  | 13, 13, 13 |
| Ti 28 | 5.559 | 6.577 | 0.756 | held |  | 13, 13, 13 |
| Ti 29 | 1.665 | 8.846 | 1.378 | held |  | 14, 14, 14 |
| Ti 30 | 2.775 | 6.226 | 2.212 | held |  | 13, 13, 13 |
| Ti 31 | 4.631 | 8.187 | 2.910 | 0.064 | +0.027 | 14, 14, 14 |
| Ti 32 | −0.153 | 7.196 | 3.109 | 0.054 | +0.023 | 14, 14, 14 |
| Ti 33 | 3.733 | 6.656 | 5.073 | 0.166 | −0.034 | 14, 10, 10 |
| Ti 34 | 6.534 | 5.594 | 5.165 | 0.331 | −0.311 | 13, 8, 8 |
| Ti 35 | 3.793 | 9.463 | 5.335 | 0.361 | −0.236 | 13, 9, 9 |
| Ti 36 | 0.913 | 7.577 | 5.842 | 0.241 | −0.189 | 13, 8, 8 |
| Ba 37 | −0.508 | 5.972 | −6.670 | 1.072 | +0.639 | 13, 7, 4 |
| Ba 38 | 2.424 | 17.222 | −5.058 | 0.149 | +0.148 | 10, 6, 5 |
| Ba 39 | 6.192 | 0.792 | −4.782 | 0.146 | +0.085 | 9, 5, 5 |
| Ba 40 | 5.626 | 14.717 | −4.343 | 0.491 | −0.148 | 14, 10, 8 |
| Ba 41 | 1.107 | 12.593 | −5.709 | 1.624 | +1.344 | 13, 9, 7 |
| Ba 42 | 3.536 | 4.902 | −4.112 | 0.195 | +0.171 | 13, 12, 11 |
| Ba 43 | 2.072 | 0.319 | −2.890 | 0.147 | +0.119 | 8, 7, 7 |
| Ba 44 | 3.637 | 12.038 | −2.054 | held |  | 16, 16, 16 |
| Ba 45 | −0.190 | 4.406 | −1.864 | held |  | 13, 13, 12 |
| Ba 46 | 0.457 | 16.457 | −1.536 | held |  | 11, 11, 10 |
| Ba 47 | 4.321 | 15.786 | −0.932 | held |  | 10, 10, 10 |
| Ba 48 | 4.093 | 19.567 | −0.664 | held |  | 8, 8, 8 |
| Ba 49 | 3.674 | 3.752 | 0.091 | held |  | 13, 13, 12 |
| Ba 50 | 1.695 | 12.666 | 1.072 | held |  | 12, 12, 13 |
| Ba 51 | 0.566 | 19.895 | 1.391 | held |  | 12, 12, 9 |
| Ba 52 | 5.291 | 12.102 | 1.772 | held |  | 13, 13, 13 |
| Ba 53 | −0.698 | 16.200 | 2.153 | held |  | 11, 11, 10 |
| Ba 54 | −0.108 | 3.445 | 2.225 | held |  | 14, 13, 12 |
| Ba 55 | 3.902 | 19.073 | 3.449 | 0.233 | +0.062 | 10, 8, 6 |
| Ba 56 | 2.540 | 15.187 | 3.995 | 0.434 | +0.270 | 10, 9, 7 |
| Ba 57 | 0.118 | 10.673 | 4.324 | 0.152 | +0.102 | 16, 14, 14 |
| Ba 58 | 3.607 | 3.138 | 4.793 | 0.546 | +0.518 | 14, 9, 6 |
| Ba 59 | −0.038 | 18.441 | 5.775 | 0.613 | +0.307 | 10, 6, 3 |
| Ba 60 | −1.797 | 13.870 | 5.936 | 0.823 | +0.106 | 10, 5, 5 |

These are the cut slab's bonds that have an atom within 2 Å of the outermost ones, with the same pairs of atoms after relaxing.

| Bond | Count | Mean and range as cut (Å) | Relaxed (Å) |
| --- | --- | --- | --- |
| Ba–Ba | 35 | 4.164 (3.57 to 4.51) | 4.458 (3.76 to 5.72) |
| Ba–Si | 21 | 3.473 (3.16 to 3.96) | 3.430 (2.97 to 4.84) |
| Si–Si | 2 | 2.620 (2.45 to 2.79) | 2.615 (2.38 to 2.85) |
| Ba–Ti | 16 | 3.880 (3.33 to 4.36) | 3.863 (3.30 to 4.74) |
| Si–Ti | 29 | 2.646 (2.55 to 2.76) | 2.607 (2.48 to 2.80) |
| Ti–Ti | 16 | 3.046 (2.74 to 3.38) | 2.971 (2.73 to 3.48) |

No surface stress is taken from this slab, since a held atom is under more than 0.5 eV/Å or has lost a neighbour.

By Tersoff and Hamann's rule, an STM's current follows the density of the states between the Fermi level and the bias, at the tip. The tip is set to follow the density that those states have on average 2.5 Å above the outermost atom, or 8 times their largest near 5 Å if that is more. From VASP's partial densities the program returned:

| States | Window on the slab's zero (eV) | Levels in it | Density followed (e/Å³) | Lowest and highest tip (Å) | Corrugation (Å) |
| --- | --- | --- | --- | --- | --- |
| filled | 0.65 to 1.15 | 87 | 7.03e−04 | 0.99 and 3.14 | 2.15 |
| empty | 1.15 to 1.65 | 115 | 1.66e−03 | 1.19 and 3.15 | 1.96 |

The tip is kept between −2.0 and 5 Å. An image that rests on few levels depends on the k-mesh.

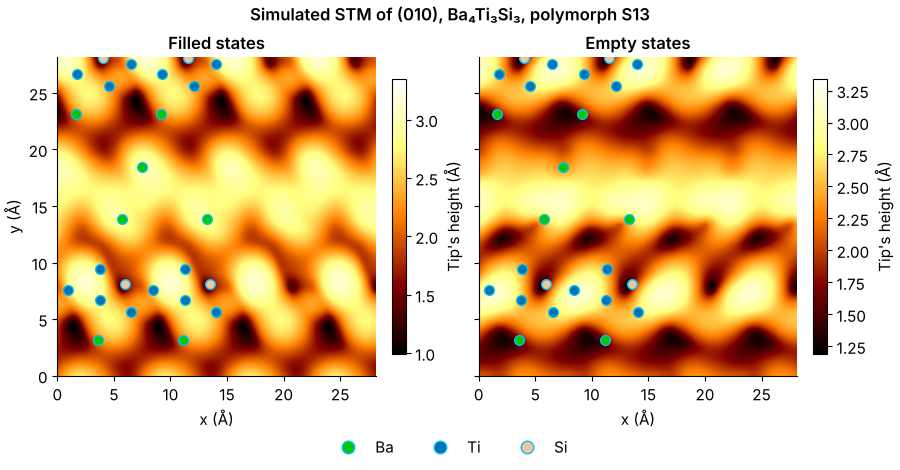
The (010) slab's upper side in a simulated constant-current STM, from its filled and empty states within 0.5 eV of the Fermi level. Heights are from the outermost atom, and the atoms within 1.2 Å of that are marked in the left half.

### What the slabs give

| Face | DFT (J/m²) | PET-MAD (J/m²) | Ratio | 2γ in DFT (meV/Å²) |
| --- | --- | --- | --- | --- |
| (001) | 0.351 | 0.290 | 1.21 | 43.8 |
| (011) | 0.874 | 0.889 | 0.98 | 109.1 |
| (010) | 0.904 | 0.915 | 0.99 | 112.9 |

The errors of (001) in J/m² are 0.001 for further relaxation, 0.013 for the thickness and 0.000 for the mesh, which combine as √(0.001² + 0.013² + 0.000²) = 0.013. The errors of (011) in J/m² are 0.002 for further relaxation, 0.053 for the thickness and 0.000 for the mesh, which combine as √(0.002² + 0.053² + 0.000²) = 0.053. The errors of (010) in J/m² are 0.001 for further relaxation, 0.043 for the thickness and 0.000 for the mesh, which combine as √(0.001² + 0.043² + 0.000²) = 0.043. The mesh's was found on (001), and is taken for every face. The error bars cover further relaxation, the thickness and the mesh. They don't cover the functional's own error.

The least work that parts the crystal along (001) is that of making two faces, 2γ = 0.702 J/m². A real crack takes more.

### Result

Of the 3 faces calculated in r²SCAN+rVV10, the lowest is (001) at 0.35 ± 0.01 J/m², with Ba outermost. Its cut breaks 5 Ba–Ba bonds in each surface cell. Making two such faces takes 2γ = 0.70 J/m², or 44 meV/Å². Next come (011) at 0.87 ± 0.05 and (010) at 0.90 ± 0.04 J/m². PET-MAD gives 0.29, 0.89 and 0.92 for these. The error bars cover further relaxation, the thickness and the mesh. They don't cover the functional's own error. In PET-MAD the 11 faces run from 0.29 to 0.92 J/m².

By PET-MAD's energies the equilibrium crystal has the most area on (001) (58% of its area), (1 −1 0) (12%) and (111) (10%), with a mean of 0.53 J/m².

### Limits

The faces are clean, in vacuum and at 0 K, and have the crystal's own composition. A rearrangement that one shake missed, a reconstruction in a larger cell, another termination or adsorbed molecules could lower them. The relaxation of (011) ended with forces of up to 0.16 eV/Å. Its next step was expected to gain 0.002 J/m², and later ones could gain more. The two sides of (001) differ, so its energy is their mean. The two sides of (011) differ, so its energy is their mean. The two sides of (010) differ, so its energy is their mean. In PET-MAD an atom moves over 2 Å on (012), (0 1 −2), (100), (1 0 −1), (111) and (101), which may be a reaction. DFT didn't check that, and the ranking depends on it.

